# Simulated properties of MnSn4HN3, polymorph F3

The nominal charges in MnSn4HN3 are Mn +2, Sn +2, H -1 and N -3. A structure search gave the polymorphs and their orderings their names. “The learned potential” is the interatomic potential of that search. Our DFT code, like VASP, is a plane-wave DFT code. These logs supplement a report on the compound, whose other calculations supply the inputs that aren't derived here.

F3-4, an ordering of polymorph F3, as partly relaxed in r²SCAN+rVV10 with no U, in fractional coordinates:
P1; a 6.771, b 8.762, c 16.934, α 98.9, β 95.8, γ 101.9
Mn 0.462 0.299 0.506
Mn 0.136 0.812 0.687
Mn 0.951 0.296 0.506
Mn 0.259 0.947 0.026
Mn 0.628 0.980 0.503
Mn 0.634 0.813 0.676
Sn 0.012 0.172 0.857
Sn 0.751 0.934 0.015
Sn 0.281 0.789 0.331
Sn 0.961 0.138 0.686
Sn 0.795 0.638 0.513
Sn 0.882 0.551 0.863
Sn 0.125 0.303 0.128
Sn 0.123 0.143 0.329
Sn 0.804 0.480 0.689
Sn 0.130 0.979 0.506
Sn 0.208 0.881 0.857
Sn 0.967 0.665 0.140
Sn 0.455 0.478 0.331
Sn 0.555 0.219 0.860
Sn 0.784 0.792 0.331
Sn 0.472 0.141 0.687
Sn 0.294 0.638 0.514
Sn 0.338 0.503 0.865
Sn 0.621 0.302 0.128
Sn 0.621 0.142 0.332
Sn 0.302 0.477 0.690
Sn 0.641 0.818 0.846
Sn 0.468 0.663 0.139
Sn 0.954 0.473 0.332
H 0.554 0.956 0.136
H 0.823 0.232 0.001
H 0.144 0.510 0.016
H 0.024 0.958 0.135
H 0.325 0.239 0.003
H 0.647 0.508 0.015
N 0.509 0.875 0.083
N 0.505 0.349 0.632
N 0.665 0.184 0.462
N 0.842 0.685 0.637
N 0.825 0.188 0.054
N 0.500 0.517 0.467
N 0.172 0.017 0.632
N 0.164 0.528 0.078
N 0.836 0.847 0.468
N 0.999 0.876 0.082
N 0.004 0.347 0.632
N 0.167 0.184 0.461
N 0.338 0.682 0.639
N 0.327 0.197 0.056
N 0.000 0.513 0.468
N 0.668 0.017 0.629
N 0.668 0.526 0.078
N 0.335 0.846 0.468
Mn has 3 or 4 N at 1.99–2.13 Å; Sn has 0 to 4 N at 2.04–2.27 Å; H–N contacts of 1.03 Å.
By those neighbours, the Mn polyhedra share corners with one another and form isolated groups and chains; the Sn polyhedra share corners with one another and form isolated groups and sheets. All the bonds between cations and anions together form isolated groups and sheets.

F3-12, an ordering of polymorph F3, as partly relaxed in r²SCAN+rVV10 with no U, in fractional coordinates:
P1; a 6.788, b 8.754, c 16.865, α 98.1, β 95.6, γ 101.8
Mn 0.469 0.314 0.508
Mn 0.141 0.810 0.683
Mn 0.249 0.936 0.025
Mn 0.305 0.648 0.514
Mn 0.631 0.981 0.504
Mn 0.626 0.809 0.671
Sn 0.012 0.169 0.859
Sn 0.744 0.924 0.014
Sn 0.298 0.802 0.334
Sn 0.963 0.135 0.688
Sn 0.797 0.647 0.512
Sn 0.883 0.550 0.865
Sn 0.116 0.289 0.129
Sn 0.136 0.165 0.326
Sn 0.804 0.487 0.691
Sn 0.142 0.980 0.506
Sn 0.209 0.878 0.856
Sn 0.956 0.651 0.140
Sn 0.466 0.490 0.338
Sn 0.960 0.310 0.506
Sn 0.553 0.215 0.861
Sn 0.793 0.803 0.330
Sn 0.475 0.143 0.688
Sn 0.337 0.501 0.866
Sn 0.611 0.288 0.127
Sn 0.630 0.160 0.330
Sn 0.309 0.485 0.692
Sn 0.642 0.820 0.844
Sn 0.459 0.650 0.139
Sn 0.963 0.488 0.333
H 0.542 0.943 0.134
H 0.819 0.223 0.001
H 0.137 0.498 0.017
H 0.013 0.944 0.134
H 0.316 0.229 0.002
H 0.640 0.498 0.015
N 0.499 0.863 0.082
N 0.509 0.354 0.634
N 0.670 0.190 0.461
N 0.845 0.690 0.637
N 0.818 0.178 0.054
N 0.507 0.527 0.469
N 0.177 0.021 0.632
N 0.156 0.515 0.079
N 0.846 0.857 0.466
N 0.989 0.863 0.082
N 0.006 0.350 0.634
N 0.173 0.193 0.462
N 0.340 0.685 0.637
N 0.317 0.186 0.056
N 0.010 0.527 0.469
N 0.672 0.020 0.629
N 0.659 0.514 0.077
N 0.343 0.854 0.466
Mn has 3 or 4 N at 2.01–2.13 Å; Sn has 0 to 4 N at 2.03–2.26 Å; H–N contacts of 1.03 Å.
By those neighbours, the Mn polyhedra share corners with one another and form isolated groups and sheets; the Sn polyhedra share corners with one another and form isolated groups and sheets. All the bonds between cations and anions together form isolated groups and sheets.

A calculation below may use another cell or other axes, or relax the structure again.

## Magnetism of MnSn4HN3, polymorph F3

These runs look for the magnetic ground state. They fix a Hubbard U, try several fillings of the open shells, and go on to compare spin orders where there are any to compare.

Starting structure, polymorph F3 (state F3-4), from a relaxation in r²SCAN+rVV10 that didn't meet its tolerances
atoms  volume (Å³ an atom)
54     17.818

Our DFT code, linear response in r²SCAN+U, polymorph F3, in a first state, with U in = Mn 4.0 eV, cell repeated 1×1×1
Crystal: 54 atoms, lattice volume = 962.187 Å³
Mn (atom 24 and its equivalents): n₀ = 5.2041, χ₀ = -0.1108 eV⁻¹, χ = -0.0685 eV⁻¹, U = 5.579 eV
Mn (atom 25 and its equivalents): n₀ = 5.2049, χ₀ = -0.0745 eV⁻¹, χ = -0.0566 eV⁻¹, U = 4.243 eV
Mn (atom 26 and its equivalents): n₀ = 5.2039, χ₀ = -0.1126 eV⁻¹, χ = -0.0691 eV⁻¹, U = 5.598 eV
Mn (atom 27 and its equivalents): n₀ = 5.1886, χ₀ = -0.0648 eV⁻¹, χ = -0.0516 eV⁻¹, U = 3.935 eV
Mn (atom 28 and its equivalents): n₀ = 5.2172, χ₀ = -0.0995 eV⁻¹, χ = -0.0645 eV⁻¹, U = 5.453 eV
Mn (atom 29 and its equivalents): n₀ = 5.2199, χ₀ = -0.0810 eV⁻¹, χ = -0.0596 eV⁻¹, U = 4.418 eV

Our DFT code, linear response in r²SCAN+U, polymorph F3, in the lowest state of the search below, with U in = Mn 4.87 eV, cell repeated 1×1×1
Crystal: 54 atoms, lattice volume = 962.187 Å³
Mn (atom 24 and its equivalents): n₀ = 5.1935, χ₀ = -0.1018 eV⁻¹, χ = -0.0626 eV⁻¹, U = 6.130 eV
Mn (atom 25 and its equivalents): n₀ = 5.1886, χ₀ = -0.0645 eV⁻¹, χ = -0.0508 eV⁻¹, U = 4.157 eV
Mn (atom 26 and its equivalents): n₀ = 5.1935, χ₀ = -0.1035 eV⁻¹, χ = -0.0631 eV⁻¹, U = 6.159 eV
Mn (atom 27 and its equivalents): n₀ = 5.1729, χ₀ = -0.0560 eV⁻¹, χ = -0.0461 eV⁻¹, U = 3.839 eV
Mn (atom 28 and its equivalents): n₀ = 5.2048, χ₀ = -0.0859 eV⁻¹, χ = -0.0586 eV⁻¹, U = 5.413 eV
Mn (atom 29 and its equivalents): n₀ = 5.2035, χ₀ = -0.0706 eV⁻¹, χ = -0.0540 eV⁻¹, U = 4.333 eV



Occupation-matrix control in r²SCAN+U, polymorph F3, Mn with 5 electrons: 5 of 5 starts converged (the shell has 1 high-spin filling), and the lowest 5 are listed
start                        above lowest (eV an ion)  gap (eV)  moments (μB)
↑ z2 xz yz x2-y2 xy, ↓ none  0.0000                    0.00      N |m| 0.00 to 0.19 Mn |m| 3.92 to 4.14
↑ z2 xz x2-y2 xy, ↓ z2       1.2564                    0.00      N |m| 0.00 to 0.16 Mn |m| 2.42 to 4.09
↑ z2 yz x2-y2 xy, ↓ z2       1.5355                    0.00      N |m| 0.00 to 0.11 Mn |m| 2.50 to 4.09
↑ z2 yz x2-y2, ↓ z2 x2-y2    2.3777                    0.00      N |m| 0.00 to 0.20 Mn |m| 0.73 to 0.89
↑ z2 x2-y2 xy, ↓ z2 x2-y2    2.3842                    0.00      N |m| 0.00 to 0.16 Mn |m| 0.73 to 0.89

Our DFT code, U-ramping in r²SCAN+U, polymorph F3 (some columns)
ramp step   1: up U = 0.0000 eV  F+E_penalty+E_count = -175372.80539734 eV  (n_scf = 26, accepted)
ramp step   2: up U = 0.2500 eV  F+E_penalty+E_count = -175372.38896677 eV  (n_scf = 12, accepted)
ramp step   3: up U = 0.5000 eV  F+E_penalty+E_count = -175371.98568274 eV  (n_scf = 12, accepted)
ramp step   4: up U = 1.0000 eV  F+E_penalty+E_count = -175371.21544877 eV  (n_scf = 12, accepted)
ramp step   5: up U = 1.5000 eV  F+E_penalty+E_count = -175370.48952826 eV  (n_scf = 12, accepted)
ramp step   6: up U = 2.2500 eV  F+E_penalty+E_count = -175369.47512465 eV  (n_scf = 13, accepted)
ramp step   7: up U = 3.0000 eV  F+E_penalty+E_count = -175368.54049427 eV  (n_scf = 13, accepted)
ramp step   8: up U = 3.7500 eV  F+E_penalty+E_count = -175367.67666914 eV  (n_scf = 12, accepted)
ramp step   9: up U = 4.5000 eV  F+E_penalty+E_count = -175366.87696564 eV  (n_scf = 13, accepted)
ramp step  10: up U = 4.8700 eV  F+E_penalty+E_count = -175366.50474608 eV  (n_scf = 12, accepted)

The routes to the ground state at that U, polymorph F3. Each is named for its start, which the run is free to leave. The fillings tried have the nominal charge's count of electrons, or one within an electron of it. Where none of them beat the state that the search began with, an element's lowest filling is that state's
route                          E (eV)         gap (eV)  moments (μB)
lowest of all                  -175366.66071  0.0       Mn +3.93,-4.09,+3.92,-4.14,-3.93,+4.01
each element's lowest filling  -175366.50133  0.0       N |m| 0.00 to 0.19 Mn +3.93,+4.11,+3.92,+4.14,+3.94,+4.03
Our code's search              -175366.66071  0.0       Mn +3.93,-4.09,+3.92,-4.14,-3.93,+4.01
U-ramping                      -175366.50134  0.0       N |m| 0.00 to 0.19 Mn +3.93,+4.11,+3.92,+4.14,+3.94,+4.03

Unlike fillings after relaxation of the cell and atoms in r²SCAN+U+D4, polymorph F3. The spin orders are calculated on filling 1
state                      atoms  volume (Å³ an atom)  space group  E (eV)         gap (eV)  moments (μB)
filling 1                  54     18.411               P1           -175373.18477  0.0       Mn +4.09,+4.19,+4.09,+4.23,+4.09,+4.15
filling 2 (stopped short)  54     17.818               P1           -175364.64099  0.0       N |m| 0.00 to 0.16 Mn +2.43,+4.07,+3.88,+2.54,+2.44,+2.52

The primitive cell to which the supercells and wavevectors below refer, and its spins, polymorph F3
a =   6.9042  -0.0022   0.0272  (Å; length 6.904)
b =  -1.7833   8.6167  -0.1972  (Å; length 8.802)
c =  -1.8267  -3.2541  16.7771  (Å; length 17.187)
element  fractional position   moment (μB)
Mn       0.4612 0.2903 0.5021  +4.09
Mn       0.1401 0.8120 0.6874  +4.19
Mn       0.9510 0.2827 0.5029  +4.09
Mn       0.2623 0.9636 0.0288  +4.23
Mn       0.6261 0.9662 0.5029  +4.09
Mn       0.6333 0.8088 0.6803  +4.15

Collinear spin orders in r²SCAN+U, polymorph F3: the lowest 14 of 33, each against parallel spins in its own supercell (rows of the matrix on the primitive cell)
supercell    spins         above parallel (meV a primitive cell)  gap (eV)
100/010/002  uudduddduudu  -209.751                               0.00
100/020/001  udddduduuuud  -206.417                               0.00
100/011/002  uddududuudud  -205.546                               0.00
100/010/001  uuduud        -203.631                               0.00
100/010/001  uuddud        -200.445                               0.00
100/020/001  uuduuddduddu  -197.252                               0.00
100/011/002  uudduddduudu  -196.953                               0.00
100/010/001  uddduu        -196.860                               0.00
100/010/001  udduuu        -194.322                               0.00
100/010/001  uddddu        -187.484                               0.00
100/010/001  uddudu        -185.406                               0.00
100/010/001  uududd        -181.860                               0.00
100/010/001  uudddd        -177.930                               0.00
100/010/001  ududdu        -177.731                               0.00

The order that is called the lowest from here on, polymorph F3
uudduddduudu in 100/010/002
By total energy a primitive cell, a run in another supercell lies below it, because the two supercells' parallel starts differ by more than its lead over that run. That can come from their k-meshes, or from a parallel start trapped in a higher state, which would flatter its supercell's orders, so this order may not be the lowest.

Our DFT code, HSE06, polymorph F3, the lowest order, run in supercell 100/010/002
Crystal: 108 atoms, lattice volume = 1988.363 Å³
Magnetization: 0.0000 μB (522.0000 up, 522.0000 down)
Absolute magnetization: 59.9911 μB (∫|ρ↑−ρ↓|, with the PAW one-centre terms)
E sigma→0 (E₀):  -350141.199402 eV

Our DFT code, HSE06, polymorph F3, a rival (uuduud in 100/010/001), run in supercell 100/010/002
Crystal: 108 atoms, lattice volume = 1988.363 Å³
Magnetization: 18.5000 μB (531.2500 up, 512.7500 down)
Absolute magnetization: 59.9845 μB (∫|ρ↑−ρ↓|, with the PAW one-centre terms)
E sigma→0 (E₀):  -350141.188714 eV

Classical Monte Carlo on the fitted couplings, without anisotropy, polymorph F3. Those that aren't determined keep the damped fit's own values. The order parameter m is the root of the spins' share in their strongest wavevector, and the other columns are the largest cell's. χ is from the net moment's mean square with nothing subtracted, so in a cell with a net moment it grows with the cell
T (K)  m, 288 spins  m, 1152 spins  m, 4320 spins  C (k_B a spin)  χ (μB/T a spin)  net moment / saturation  wavevector
5      0.683         0.561          0.419          0.89            0.145            0.006                    0.167 0.7 0.167
6.75   0.653         0.528          0.331          1.13            0.111            0.006                    0.167 0.7 0.167
8.96   0.594         0.570          0.287          1.05            0.092            0.007                    0.083 0.7 0
11.1   0.588         0.449          0.254          0.82            0.082            0.007                    0.083 0.7 0.333
14.7   0.488         0.394          0.187          1.20            0.0791           0.008                    0.167 0.7 0.333

Peaks in that Monte Carlo, polymorph F3
spins  peak of m's variance (K)  maximum of smoothed C (K)  its height (k_B a spin)
288    7.81                      13.7                       1.15
1152   8.51                      16.9                       1.26
4320   6.67                      14.7                       1.10
peak of m's variance for 8 sets of couplings drawn from the fit's errors, each cooled through half as many temperatures, 288 spins (K): 9.75, 15.34, 9.96, 9.26, 18.93, 8.68, 9.36, 7.43
their standard deviation (K): 3.93
m at the lowest temperature (2 K), from the smallest cell to the largest: 0.754, 0.641, 0.405
the largest cell's strongest wavevector at the 5 temperatures below the peak: 0.167 0.7 0.167 at 5
its highest m there: 0.419, too low to establish an order with one wavevector

The lowest order after its own relaxation in r²SCAN+U+D4, polymorph F3. A supercell has its own k-mesh, so this energy doesn't compare with the primitive cell's
state         atoms  volume (Å³ an atom)  space group  E (eV)         gap (eV)  moments (μB)
lowest order  108    18.311               P1           -350746.82665  0.0       Mn |m| 4.05 to 4.22



Our DFT code, the lowest of the runs with spin–orbit coupling, polymorph F3. Fully relativistic potentials give this energy a zero of its own
Magnetization: |M| = 0.0000 μB,  M = (+0.0000, +0.0000, -0.0000) μB
E sigma→0 (E₀):  -350231.111886 eV
--- Hubbard shell moments (per corrected site; Tr N in electrons; μ in μ_B) ---
  shell 0 (Mn): Tr N=5.2049  μ_S=(-0.0001, -0.0000, +4.6758)  μ_L=(+0.0000, -0.0001, +0.0001)  μ=(-0.0001, -0.0001, +4.6760)
  shell 1 (Mn): Tr N=5.1788  μ_S=(+0.0000, +0.0000, +4.7306)  μ_L=(+0.0001, +0.0000, +0.0007)  μ=(+0.0002, +0.0000, +4.7312)
  shell 2 (Mn): Tr N=5.2129  μ_S=(-0.0001, -0.0002, -4.6622)  μ_L=(+0.0003, +0.0001, -0.0005)  μ=(+0.0002, -0.0000, -4.6627)
  shell 3 (Mn): Tr N=5.1567  μ_S=(+0.0000, +0.0000, -4.7769)  μ_L=(+0.0001, -0.0002, -0.0006)  μ=(+0.0001, -0.0001, -4.7775)
  shell 4 (Mn): Tr N=5.2014  μ_S=(-0.0001, -0.0001, +4.6816)  μ_L=(+0.0001, -0.0002, +0.0000)  μ=(+0.0001, -0.0003, +4.6816)
  (the other shells' lines are left out)

On the structure relaxed in HSE06+D4, polymorph F3 (108 atoms, P1, 17.277 Å³ an atom). The gaps are between the points of a coarse k-mesh, and so are upper limits
method and order          E (eV)         gap (eV)  net moment (μB)  moments (μB)
HSE06+D4, lowest order    -350171.54371  0.0       0.0              Mn |m| 3.78 to 4.06
HSE06+D4, parallel spins  -350170.17615  0.0       58.5             Mn |m| 3.85 to 4.06

The lowest order's own cell after that relaxation, and its moments over 0.3 μB, polymorph F3
a =   6.7989  -0.0297   0.0414  (Å; length 6.799)
b =  -1.7914   8.4214  -0.1420  (Å; length 8.611)
c =   1.5093   2.2620  32.5919  (Å; length 32.705)
element  fractional position   moment (μB)
Mn       0.2154 0.0418 0.2510  +3.85
Mn       0.7965 0.4660 0.3427  +3.95
Mn       0.6897 0.0298 0.2516  -3.78
Mn       0.2432 0.9412 0.0155  -4.06
Mn       0.3833 0.7226 0.2510  +3.84
Mn       0.2944 0.4684 0.3384  -3.88
Mn       0.7154 0.5418 0.7510  -3.85
Mn       0.2965 0.9660 0.8427  -3.95
Mn       0.1897 0.5298 0.7516  +3.78
Mn       0.7432 0.4412 0.5155  +4.06
Mn       0.8833 0.2226 0.7510  -3.84
Mn       0.7944 0.9684 0.8384  +3.88

### Limits

An order is the lowest only among the collinear ones that were tried, and on the one state of the open shells that they started from. Any temperature is for classical spins with fitted couplings. For an open f shell that isn't half filled, those leave out the shell's large anisotropy, and the temperature is no prediction.

## Charges and bonding of MnSn4HN3 in polymorph F3

Values are weighted means over 2 orderings of this polymorph, ordering F3-4 (P1) (73%) and ordering F3-12 (P1) (27%), which together stand for 99% of its weight at 300 K. Each one's share includes the orderings that it stands for, which have no DFT of their own. Their spin orders differ, so the means and the spread mix the effect of that with the effect of the atoms' order.

Bader's analysis divides space at the surfaces across which the electron density has no gradient, so that each nucleus has a basin. The basins were found in the density of all electrons, rebuilt from the projector-augmented waves, with the weights of Yu and Trinkle in critic2. The smooth valence density was then added up in them, since a grid can't resolve the cusps at the nuclei.

### Ordering F3-4 (P1)

The cell has 54 atoms, and these vectors in Å, which fix the axes x, y and z and all fractional coordinates: a₁ = (6.7712, -0.0218, 0.0250); a₂ = (-1.7740, 8.5803, -0.0470); a₃ = (-1.7867, -2.9460, 16.5797). The density is that of r²SCAN+rVV10 in VASP at 600 eV, on a 5×4×2 mesh of k-points, and is tabulated on a grid of 120×150×288 points. A Hubbard U − J of 2.4 eV on the d shell of Mn is added, as calculated in VASP for this composition, chosen within the range tried to match HSE06's moment, and the structure is kept as it was relaxed, without a U and with the relaxation's own spins. That relaxation ended with no gap. The spins are in the lowest collinear order that was found for a cell of 54 atoms, with opposed sublattices.

```
       N       E                     dE             d eps       ncg     rms          rms(c)
DAV:   1     0.168776858285E+05    0.16878E+05   -0.86074E+04 33356   0.118E+04
DAV:   2     0.820777516776E+04   -0.86699E+04   -0.74130E+04 35284   0.235E+03
DAV:   3     0.266873688946E+04   -0.55390E+04   -0.51623E+04 41120   0.100E+03
DAV:   4     0.152524088357E+03   -0.25162E+04   -0.24171E+04 52120   0.103E+03
DAV:   5    -0.652289297001E+03   -0.80481E+03   -0.71957E+03 54128   0.670E+02
DAV:   6    -0.917769972600E+03   -0.26548E+03   -0.24151E+03 55580   0.374E+02    0.686E+01
DAV:   7    -0.829719058656E+03    0.88051E+02   -0.73064E+02 52352   0.289E+02    0.353E+01
DAV:   8    -0.854742253211E+03   -0.25023E+02   -0.31213E+02 55616   0.132E+02    0.321E+01
DAV:   9    -0.852028676889E+03    0.27136E+01   -0.11416E+02 55608   0.104E+02    0.131E+01
DAV:  10    -0.858535553883E+03   -0.65069E+01   -0.59108E+01 55504   0.563E+01    0.160E+01
DAV:  11    -0.860258484131E+03   -0.17229E+01   -0.14320E+01 55600   0.326E+01    0.191E+01
DAV:  12    -0.860353486224E+03   -0.95002E-01   -0.48222E+00 55616   0.221E+01    0.133E+01
DAV:  13    -0.859782836877E+03    0.57065E+00   -0.18695E+00 55568   0.116E+01    0.108E+01
DAV:  14    -0.859039957424E+03    0.74288E+00   -0.19554E+00 55552   0.930E+00    0.652E+00
DAV:  15    -0.858991862168E+03    0.48095E-01   -0.83302E-01 55560   0.642E+00    0.440E+00
DAV:  16    -0.858963088542E+03    0.28774E-01   -0.28709E-01 55176   0.351E+00    0.361E+00
DAV:  17    -0.858935534132E+03    0.27554E-01   -0.18965E-01 55336   0.280E+00    0.233E+00
DAV:  18    -0.858939939670E+03   -0.44055E-02   -0.54284E-02 55440   0.182E+00    0.193E+00
DAV:  19    -0.858923596904E+03    0.16343E-01   -0.82029E-02 53240   0.194E+00    0.718E-01
DAV:  20    -0.858924420159E+03   -0.82326E-03   -0.27779E-02 54456   0.137E+00    0.347E-01
DAV:  21    -0.858925181399E+03   -0.76124E-03   -0.93694E-03 54072   0.635E-01    0.243E-01
DAV:  22    -0.858925584733E+03   -0.40333E-03   -0.30960E-03 39960   0.433E-01    0.174E-01
DAV:  23    -0.858925734221E+03   -0.14949E-03   -0.13751E-03 37040   0.214E-01    0.841E-02
DAV:  24    -0.858925834022E+03   -0.99801E-04   -0.61136E-04 35416   0.188E-01    0.527E-02
DAV:  25    -0.858925882260E+03   -0.48239E-04   -0.26225E-04 30120   0.116E-01    0.277E-02
DAV:  26    -0.858925905176E+03   -0.22916E-04   -0.12725E-04 27152   0.863E-02    0.156E-02
DAV:  27    -0.858925915170E+03   -0.99938E-05   -0.69887E-05 25536   0.732E-02
   1 F= -.85892592E+03 E0= -.85890532E+03  d E =-.411901E-01  mag=     9.6138
```

This is critic2's table, with the atoms in order of atomic number. Volumes are in bohr³, each of 0.14818 Å³. The last column has the valence electrons in each basin, and the columns cp, ncp and mult, which label the sites, aren't used. Nor are Pop and Lap, the sums of the whole density and its Laplacian, which the cusps spoil.

```
* Integrated atomic properties
# Integrable properties 1 to 4
# Id   cp   ncp   Name  Z   mult     Volume            Pop             Lap          electrons
  1    1    1      H    1   --   3.03409127E+01  6.19843132E-01 -1.79202786E-01  6.18372606E-01
  2    2    2      H    1   --   2.42395236E+01  6.25587827E-01  4.63099058E-02  6.24084863E-01
  3    3    3      H    1   --   2.67199484E+01  6.11113666E-01 -4.69161798E-02  6.09579190E-01
  4    4    4      H    1   --   3.03724522E+01  6.27805525E-01 -1.59446726E-01  6.26351616E-01
  5    5    5      H    1   --   2.53278104E+01  6.31346645E-01  6.69785261E-02  6.29859307E-01
  6    6    6      H    1   --   2.66474745E+01  6.09921758E-01 -1.69406603E-02  6.08385113E-01
  7    7    7      N    7   --   1.14025663E+02  8.54953935E+00 -9.37607565E-02  6.52027728E+00
  8    8    8      N    7   --   9.87942024E+01  8.56369758E+00 -2.25493578E-01  6.56687228E+00
  9    9    9      N    7   --   1.01409139E+02  8.64993042E+00  9.93766060E-01  6.64940068E+00
  10   10   10     N    7   --   1.00113377E+02  8.63327218E+00 -4.90861998E-02  6.63637858E+00
  11   11   11     N    7   --   1.03168808E+02  8.46111908E+00  3.85751805E-01  6.46600375E+00
  12   12   12     N    7   --   9.69381215E+01  8.57863899E+00  2.21772241E-01  6.58675323E+00
  13   13   13     N    7   --   9.78334025E+01  8.59440961E+00  5.94891332E-01  6.59758863E+00
  14   14   14     N    7   --   1.09427509E+02  8.48724534E+00  2.38111840E-01  6.49387676E+00
  15   15   15     N    7   --   9.68740895E+01  8.60325761E+00 -1.58976401E-01  6.59731753E+00
  16   16   16     N    7   --   1.12815287E+02  8.50388723E+00 -4.55278524E-01  6.51230745E+00
  17   17   17     N    7   --   9.85036284E+01  8.57408101E+00 -8.93717328E-02  6.56378177E+00
  18   18   18     N    7   --   1.00300399E+02  8.62630900E+00 -3.02665111E-01  6.61492294E+00
  19   19   19     N    7   --   9.97840403E+01  8.62652481E+00  8.65706554E-01  6.62904228E+00
  20   20   20     N    7   --   1.05126384E+02  8.50412337E+00  6.42055387E-01  6.50765778E+00
  21   21   21     N    7   --   9.65186269E+01  8.61975530E+00 -2.56043859E-01  6.58475455E+00
  22   22   22     N    7   --   9.94220928E+01  8.61693954E+00 -8.44571677E-01  6.61366166E+00
  23   23   23     N    7   --   1.08271060E+02  8.50683902E+00 -2.86406564E-01  6.49878160E+00
  24   24   24     N    7   --   9.67222265E+01  8.62715149E+00  4.02319573E-01  6.59581908E+00
  25   25   25     Mn   25  --   7.53956166E+01  2.30621926E+01 -2.10625184E-02  1.36465459E+01
  26   26   26     Mn   25  --   8.95912911E+01  2.37162380E+01 -2.19819172E-01  1.38340086E+01
  27   27   27     Mn   25  --   7.54556673E+01  2.31962176E+01  2.53148414E-01  1.36553108E+01
  28   28   28     Mn   25  --   9.81635231E+01  2.35228452E+01 -3.77546655E-01  1.37806736E+01
  29   29   29     Mn   25  --   7.49353116E+01  2.40808507E+01  1.85561723E-01  1.36459140E+01
  30   30   30     Mn   25  --   8.62547290E+01  2.43240287E+01  2.39242051E-02  1.37808208E+01
  31   31   31     Sn   50  --   2.06094358E+02  4.84946240E+01  9.31169047E-01  1.39830170E+01
  32   32   32     Sn   50  --   1.37819483E+02  5.42444644E+01 -9.88254831E-02  1.26624157E+01
  33   33   33     Sn   50  --   1.87207831E+02  4.79628927E+01 -2.97005734E-01  1.36492455E+01
  34   34   34     Sn   50  --   1.27883941E+02  4.70927211E+01 -4.45847924E-01  1.27732181E+01
  35   35   35     Sn   50  --   9.43855199E+01  4.65257457E+01  6.17899818E-02  1.20552124E+01
  36   36   36     Sn   50  --   2.16510867E+02  4.84089531E+01 -8.34917192E-01  1.40056395E+01
  37   37   37     Sn   50  --   1.65884742E+02  4.76600777E+01 -7.59183495E-01  1.29028334E+01
  38   38   38     Sn   50  --   2.05978254E+02  4.80288985E+01  1.12890440E-01  1.35526854E+01
  39   39   39     Sn   50  --   1.28732218E+02  4.71153918E+01  6.46041345E-02  1.27650797E+01
  40   40   40     Sn   50  --   9.44396169E+01  4.71454955E+01 -6.07768011E-01  1.20624204E+01
  41   41   41     Sn   50  --   2.19105452E+02  5.50087443E+01  3.79581907E+00  1.44715533E+01
  42   42   42     Sn   50  --   1.58125752E+02  4.86988764E+01 -1.13002817E+00  1.28758910E+01
  43   43   43     Sn   50  --   1.81399956E+02  4.79539661E+01  8.04629108E-01  1.36467102E+01
  44   44   44     Sn   50  --   2.07043996E+02  4.86004114E+01 -2.86057562E+00  1.39998993E+01
  45   45   45     Sn   50  --   1.87033995E+02  4.81789134E+01 -6.74799339E-01  1.36437671E+01
  46   46   46     Sn   50  --   1.28532875E+02  4.76673643E+01  7.31504697E-02  1.27699720E+01
  47   47   47     Sn   50  --   9.51034640E+01  4.65557921E+01 -6.49185011E-01  1.20580770E+01
  48   48   48     Sn   50  --   2.14347925E+02  4.84038026E+01 -3.79605939E+00  1.40155225E+01
  49   49   49     Sn   50  --   1.66403283E+02  4.74105794E+01  3.29853602E-01  1.29012906E+01
  50   50   50     Sn   50  --   2.05057154E+02  4.78882963E+01  7.94412104E-01  1.35350575E+01
  51   51   51     Sn   50  --   1.28569070E+02  4.71440597E+01  2.25993550E-01  1.27593403E+01
  52   52   52     Sn   50  --   1.98343439E+02  4.93609689E+01  3.40195311E+00  1.40890562E+01
  53   53   53     Sn   50  --   1.57933792E+02  4.76302191E+01 -6.13001383E-01  1.28827054E+01
  54   54   54     Sn   50  --   1.81733410E+02  4.80321832E+01  1.03322367E+00  1.36442875E+01
------------------------------------------------------------------------------------------------
  Sum                            6.49316271E+03  1.46116815E+03 -1.84754434E-11  5.22000001E+02
```

critic2 took 25.0 s, reading the grids included, with 16 threads (AMD EPYC).

The basins hold 522.000 of the cell's 522 valence electrons, and fill 962.19 of its 962.19 Å³. An atom's charge is the valence count that the calculation gives it, less the electrons N in its basin. Its radius is that of a sphere of the basin's volume.

The moments are sums of VASP's spin density in soft-edged spheres round the atoms, as large as can be without overlapping (radii Mn 0.90 Å). They miss the spin between the spheres, so they can lie below VASP's projected moments.

| Site | Atoms | Fractional position | Valence | N | Charge (e) | Volume (Å³) | Radius (Å) | Moment in a sphere (μB) |
| --- | --- | --- | --- | --- | --- | --- | --- | --- |
| Mn1 | 1 | 0.462 0.299 0.506 | 15 | 13.646 | +1.354 | 11.17 | 1.39 | +3.84 |
| Mn2 | 1 | 0.136 0.812 0.687 | 15 | 13.834 | +1.166 | 13.28 | 1.47 | +3.91 |
| Mn3 | 1 | 0.951 0.295 0.506 | 15 | 13.655 | +1.345 | 11.18 | 1.39 | -3.81 |
| Mn4 | 1 | 0.259 0.947 0.026 | 15 | 13.781 | +1.219 | 14.55 | 1.51 | +3.96 |
| Mn5 | 1 | 0.628 0.980 0.503 | 15 | 13.646 | +1.354 | 11.10 | 1.38 | +3.84 |
| Mn6 | 1 | 0.634 0.813 0.676 | 15 | 13.781 | +1.219 | 12.78 | 1.45 | -3.87 |
| Sn1 | 1 | 0.012 0.172 0.857 | 14 | 13.983 | +0.017 | 30.54 | 1.94 | 0.00 |
| Sn2 | 1 | 0.751 0.934 0.015 | 14 | 12.662 | +1.338 | 20.42 | 1.70 | 0.00 |
| Sn3 | 1 | 0.281 0.789 0.331 | 14 | 13.649 | +0.351 | 27.74 | 1.88 | 0.00 |
| Sn4 | 1 | 0.961 0.138 0.686 | 14 | 12.773 | +1.227 | 18.95 | 1.65 | 0.00 |
| Sn5 | 1 | 0.795 0.638 0.513 | 14 | 12.055 | +1.945 | 13.99 | 1.49 | 0.00 |
| Sn6 | 1 | 0.882 0.551 0.863 | 14 | 14.006 | -0.006 | 32.08 | 1.97 | 0.00 |
| Sn7 | 1 | 0.125 0.303 0.128 | 14 | 12.903 | +1.097 | 24.58 | 1.80 | 0.00 |
| Sn8 | 1 | 0.123 0.143 0.329 | 14 | 13.553 | +0.447 | 30.52 | 1.94 | 0.00 |
| Sn9 | 1 | 0.804 0.480 0.689 | 14 | 12.765 | +1.235 | 19.08 | 1.66 | 0.00 |
| Sn10 | 1 | 0.130 0.979 0.506 | 14 | 12.062 | +1.938 | 13.99 | 1.49 | +0.01 |
| Sn11 | 1 | 0.208 0.881 0.857 | 14 | 14.472 | -0.472 | 32.47 | 1.98 | -0.02 |
| Sn12 | 1 | 0.967 0.665 0.140 | 14 | 12.876 | +1.124 | 23.43 | 1.78 | 0.00 |
| Sn13 | 1 | 0.455 0.478 0.331 | 14 | 13.647 | +0.353 | 26.88 | 1.86 | 0.00 |
| Sn14 | 1 | 0.555 0.219 0.860 | 14 | 14.000 | 0.000 | 30.68 | 1.94 | 0.00 |
| Sn15 | 1 | 0.784 0.792 0.331 | 14 | 13.644 | +0.356 | 27.72 | 1.88 | 0.00 |
| Sn16 | 1 | 0.472 0.141 0.687 | 14 | 12.770 | +1.230 | 19.05 | 1.66 | 0.00 |
| Sn17 | 1 | 0.294 0.638 0.514 | 14 | 12.058 | +1.942 | 14.09 | 1.50 | 0.00 |
| Sn18 | 1 | 0.338 0.503 0.865 | 14 | 14.015 | -0.015 | 31.76 | 1.96 | 0.00 |
| Sn19 | 1 | 0.621 0.302 0.128 | 14 | 12.901 | +1.099 | 24.66 | 1.81 | 0.00 |
| Sn20 | 1 | 0.621 0.142 0.332 | 14 | 13.535 | +0.465 | 30.39 | 1.94 | 0.00 |
| Sn21 | 1 | 0.302 0.477 0.690 | 14 | 12.759 | +1.241 | 19.05 | 1.66 | 0.00 |
| Sn22 | 1 | 0.641 0.818 0.846 | 14 | 14.089 | -0.089 | 29.39 | 1.91 | 0.00 |
| Sn23 | 1 | 0.468 0.663 0.139 | 14 | 12.883 | +1.117 | 23.40 | 1.77 | 0.00 |
| Sn24 | 1 | 0.954 0.473 0.332 | 14 | 13.644 | +0.356 | 26.93 | 1.86 | 0.00 |
| H1 | 1 | 0.554 0.956 0.136 | 1 | 0.618 | +0.382 | 4.50 | 1.02 | 0.00 |
| H2 | 1 | 0.823 0.232 0.001 | 1 | 0.624 | +0.376 | 3.59 | 0.95 | 0.00 |
| H3 | 1 | 0.144 0.510 0.016 | 1 | 0.610 | +0.390 | 3.96 | 0.98 | 0.00 |
| H4 | 1 | 0.024 0.958 0.135 | 1 | 0.626 | +0.374 | 4.50 | 1.02 | 0.00 |
| H5 | 1 | 0.325 0.239 0.003 | 1 | 0.630 | +0.370 | 3.75 | 0.96 | 0.00 |
| H6 | 1 | 0.647 0.508 0.015 | 1 | 0.608 | +0.392 | 3.95 | 0.98 | 0.00 |
| N1 | 1 | 0.509 0.875 0.083 | 5 | 6.520 | -1.520 | 16.90 | 1.59 | 0.00 |
| N2 | 1 | 0.505 0.349 0.632 | 5 | 6.567 | -1.567 | 14.64 | 1.52 | 0.00 |
| N3 | 1 | 0.665 0.184 0.462 | 5 | 6.649 | -1.649 | 15.03 | 1.53 | -0.01 |
| N4 | 1 | 0.842 0.685 0.637 | 5 | 6.636 | -1.636 | 14.84 | 1.52 | 0.00 |
| N5 | 1 | 0.825 0.188 0.054 | 5 | 6.466 | -1.466 | 15.29 | 1.54 | 0.00 |
| N6 | 1 | 0.500 0.517 0.467 | 5 | 6.587 | -1.587 | 14.36 | 1.51 | +0.01 |
| N7 | 1 | 0.172 0.017 0.632 | 5 | 6.598 | -1.598 | 14.50 | 1.51 | 0.00 |
| N8 | 1 | 0.164 0.528 0.078 | 5 | 6.494 | -1.494 | 16.22 | 1.57 | 0.00 |
| N9 | 1 | 0.836 0.847 0.468 | 5 | 6.597 | -1.597 | 14.36 | 1.51 | 0.00 |
| N10 | 1 | 0.999 0.876 0.082 | 5 | 6.512 | -1.512 | 16.72 | 1.59 | 0.00 |
| N11 | 1 | 0.004 0.347 0.632 | 5 | 6.564 | -1.564 | 14.60 | 1.52 | 0.00 |
| N12 | 1 | 0.167 0.184 0.462 | 5 | 6.615 | -1.615 | 14.86 | 1.53 | 0.00 |
| N13 | 1 | 0.338 0.682 0.639 | 5 | 6.629 | -1.629 | 14.79 | 1.52 | 0.00 |
| N14 | 1 | 0.327 0.197 0.056 | 5 | 6.508 | -1.508 | 15.58 | 1.55 | 0.00 |
| N15 | 1 | 0.000 0.513 0.468 | 5 | 6.585 | -1.585 | 14.30 | 1.51 | 0.00 |
| N16 | 1 | 0.668 0.017 0.629 | 5 | 6.614 | -1.614 | 14.73 | 1.52 | 0.00 |
| N17 | 1 | 0.668 0.526 0.077 | 5 | 6.499 | -1.499 | 16.04 | 1.56 | 0.00 |
| N18 | 1 | 0.335 0.846 0.468 | 5 | 6.596 | -1.596 | 14.33 | 1.51 | 0.00 |

For an error bar the charges were found again in r²SCAN+U with lighter settings: 500 eV, a 2×1×1 mesh, a grid of 96×128×240 points and no rVV10.

```
* Integrated atomic properties
# Integrable properties 1 to 4
# Id   cp   ncp   Name  Z   mult     Volume            Pop             Lap          electrons
  1    1    1      H    1   --   3.06961955E+01  6.16222709E-01 -9.67728852E-02  6.14730362E-01
  2    2    2      H    1   --   2.38295816E+01  6.05895303E-01  4.82318439E-02  6.04294209E-01
  3    3    3      H    1   --   2.57699786E+01  5.86097113E-01 -1.09658709E-01  5.84444289E-01
  4    4    4      H    1   --   3.05349875E+01  6.20253955E-01 -3.43817807E-01  6.18759667E-01
  5    5    5      H    1   --   2.47351280E+01  6.10177394E-01  3.99081763E-02  6.08624553E-01
  6    6    6      H    1   --   2.55686105E+01  5.82047615E-01 -1.03228796E-01  5.80395883E-01
  7    7    7      N    7   --   1.14060150E+02  8.62938651E+00 -1.52815470E-02  6.52698032E+00
  8    8    8      N    7   --   9.88397914E+01  8.54530339E+00  1.12978443E+00  6.56972283E+00
  9    9    9      N    7   --   1.00970741E+02  8.62367428E+00 -8.22010264E-01  6.63039153E+00
  10   10   10     N    7   --   9.99074758E+01  8.64760013E+00 -1.15000130E+00  6.63219972E+00
  11   11   11     N    7   --   1.03506225E+02  8.54507403E+00  4.56469699E-01  6.48362345E+00
  12   12   12     N    7   --   9.67814484E+01  8.67335214E+00  3.04944803E-01  6.58800456E+00
  13   13   13     N    7   --   9.75645755E+01  8.57666828E+00 -1.33339058E+00  6.59453309E+00
  14   14   14     N    7   --   1.10194731E+02  8.49426885E+00  4.59273806E-01  6.51325165E+00
  15   15   15     N    7   --   9.66913555E+01  8.58388264E+00 -1.48802873E-01  6.59411890E+00
  16   16   16     N    7   --   1.12957589E+02  8.54844620E+00  4.17485160E-02  6.52245092E+00
  17   17   17     N    7   --   9.86454575E+01  8.54829384E+00  5.91571255E-02  6.57235502E+00
  18   18   18     N    7   --   1.00121119E+02  8.60975629E+00 -3.95953281E-02  6.60755077E+00
  19   19   19     N    7   --   9.95976769E+01  8.59929687E+00  4.05618642E-01  6.62512891E+00
  20   20   20     N    7   --   1.05490707E+02  8.49840864E+00 -2.70387143E-01  6.52310695E+00
  21   21   21     N    7   --   9.63187446E+01  8.57519145E+00  6.51438662E-02  6.58336708E+00
  22   22   22     N    7   --   9.93626101E+01  8.67175358E+00  7.28469121E-01  6.61310507E+00
  23   23   23     N    7   --   1.09066018E+02  8.50162599E+00 -1.70656436E-01  6.51671077E+00
  24   24   24     N    7   --   9.64787086E+01  8.59017520E+00 -1.39521700E-02  6.59102884E+00
  25   25   25     Mn   25  --   7.52475441E+01  2.26389011E+01 -3.29277244E-01  1.36359478E+01
  26   26   26     Mn   25  --   8.96092841E+01  2.98076408E+01  3.23820850E-01  1.38308741E+01
  27   27   27     Mn   25  --   7.53589649E+01  2.26288741E+01  1.73391010E-01  1.36510402E+01
  28   28   28     Mn   25  --   9.78401954E+01  2.35584950E+01  6.32858182E-01  1.37741829E+01
  29   29   29     Mn   25  --   7.49505550E+01  2.27337264E+01 -2.86250265E-01  1.36425368E+01
  30   30   30     Mn   25  --   8.63661793E+01  2.52790800E+01 -1.35846248E+00  1.37873815E+01
  31   31   31     Sn   50  --   2.03128536E+02  4.96199758E+01  1.30946826E+00  1.39120909E+01
  32   32   32     Sn   50  --   1.38024399E+02  4.67840871E+01 -5.36726418E-02  1.26692736E+01
  33   33   33     Sn   50  --   1.86930173E+02  4.82203534E+01 -1.50357996E-01  1.36333499E+01
  34   34   34     Sn   50  --   1.27776922E+02  4.68380571E+01 -2.06523811E-01  1.27676047E+01
  35   35   35     Sn   50  --   9.49169884E+01  4.64886547E+01  1.11193973E+00  1.20699539E+01
  36   36   36     Sn   50  --   2.18165644E+02  4.82800330E+01 -1.64642536E+00  1.40514820E+01
  37   37   37     Sn   50  --   1.66041879E+02  5.09338451E+01 -1.65010766E+00  1.29128565E+01
  38   38   38     Sn   50  --   2.04582072E+02  4.84923176E+01 -1.69255093E+00  1.35143587E+01
  39   39   39     Sn   50  --   1.29211732E+02  4.68246392E+01  8.13283880E-02  1.27723533E+01
  40   40   40     Sn   50  --   9.49835292E+01  4.59134695E+01  9.01344761E-02  1.20751806E+01
  41   41   41     Sn   50  --   2.16404897E+02  4.92193638E+01  5.07339178E-02  1.44085151E+01
  42   42   42     Sn   50  --   1.58053947E+02  4.72528029E+01 -4.60474946E-02  1.28807807E+01
  43   43   43     Sn   50  --   1.82189129E+02  4.76640344E+01  2.15656967E-01  1.36644639E+01
  44   44   44     Sn   50  --   2.08558780E+02  4.83892562E+01  6.42517483E-01  1.40450577E+01
  45   45   45     Sn   50  --   1.87172960E+02  4.75469234E+01  2.60167498E+00  1.36425655E+01
  46   46   46     Sn   50  --   1.28794062E+02  4.94513425E+01 -6.78489578E-01  1.27764671E+01
  47   47   47     Sn   50  --   9.55632537E+01  4.60907353E+01  8.91339404E-02  1.20704701E+01
  48   48   48     Sn   50  --   2.16722522E+02  4.78319408E+01 -1.42849861E+00  1.40748529E+01
  49   49   49     Sn   50  --   1.66777624E+02  4.71747128E+01 -1.09684295E-01  1.29110240E+01
  50   50   50     Sn   50  --   2.03663504E+02  4.77867517E+01  4.64538444E-01  1.34865781E+01
  51   51   51     Sn   50  --   1.28927218E+02  4.83034753E+01  6.38348069E-01  1.27653542E+01
  52   52   52     Sn   50  --   1.99120290E+02  4.84178821E+01  1.27688780E+00  1.41207811E+01
  53   53   53     Sn   50  --   1.57719494E+02  4.73596507E+01 -2.75597985E-02  1.28873082E+01
  54   54   54     Sn   50  --   1.82670833E+02  4.75665013E+01  8.40281485E-01  1.36664393E+01
------------------------------------------------------------------------------------------------
  Sum                            6.49316271E+03  1.45318038E+03 -4.92506036E-12  5.22000005E+02
```

critic2 took 15.7 s, reading the grids included, with 16 threads (AMD EPYC).

The error bar is the size of the change in each element's mean. It covers the settings, but neither the functional nor the choice of how to divide space.

| Element | First run (e) | Lighter settings (e) | ± |
| --- | --- | --- | --- |
| Mn | +1.276 | +1.280 | 0.004 |
| Sn | +0.762 | +0.759 | 0.003 |
| H | +0.381 | +0.398 | 0.018 |
| N | -1.569 | -1.572 | 0.003 |

Hirshfeld's rule divides space otherwise. It shares the density at each point among the atoms in proportion to their free, neutral densities, and usually gives smaller charges. Here it was applied to the smooth valence density of the first run.

```
* Integrated atomic properties
# Integrable properties 1 to 4
# Id   cp   ncp   Name  Z   mult     Volume            Pop             Lap          electrons
  1    1    1      H    1   --   4.21264664E+01  9.49607366E-01  9.25175060E-01  9.43587333E-01
  2    2    2      H    1   --   3.54187984E+01  9.63720357E-01  9.53209245E-01  9.57358068E-01
  3    3    3      H    1   --   4.10107497E+01  9.56774955E-01  9.43384329E-01  9.51012502E-01
  4    4    4      H    1   --   4.15825060E+01  9.50002037E-01  9.22414324E-01  9.43960395E-01
  5    5    5      H    1   --   3.63852958E+01  9.62730051E-01  9.49862959E-01  9.56881645E-01
  6    6    6      H    1   --   4.09382943E+01  9.56371807E-01  9.43169705E-01  9.50632249E-01
  7    7    7      N    7   --   6.41990356E+01  7.36282523E+00 -2.30828264E+00  5.33413053E+00
  8    8    8      N    7   --   5.71586151E+01  7.34552798E+00 -1.84553506E+00  5.34421941E+00
  9    9    9      N    7   --   5.59148061E+01  7.38048706E+00 -1.66183577E+00  5.38570799E+00
  10   10   10     N    7   --   5.59611466E+01  7.36300141E+00 -1.79239559E+00  5.36438842E+00
  11   11   11     N    7   --   6.22809257E+01  7.31784860E+00 -2.35204781E+00  5.32028369E+00
  12   12   12     N    7   --   5.58308075E+01  7.34296214E+00 -1.82526365E+00  5.34548310E+00
  13   13   13     N    7   --   5.59857370E+01  7.34833343E+00 -1.86134027E+00  5.34574642E+00
  14   14   14     N    7   --   6.42185928E+01  7.32377404E+00 -2.35642321E+00  5.32819122E+00
  15   15   15     N    7   --   5.58042832E+01  7.36434064E+00 -1.82662728E+00  5.35291564E+00
  16   16   16     N    7   --   6.39176004E+01  7.32497621E+00 -2.29875171E+00  5.33404208E+00
  17   17   17     N    7   --   5.70980171E+01  7.35755420E+00 -1.84320632E+00  5.34274064E+00
  18   18   18     N    7   --   5.64283417E+01  7.37476857E+00 -1.76166982E+00  5.36256394E+00
  19   19   19     N    7   --   5.60229092E+01  7.36123386E+00 -1.79379515E+00  5.36204180E+00
  20   20   20     N    7   --   6.21869751E+01  7.33756895E+00 -2.31663600E+00  5.34197242E+00
  21   21   21     N    7   --   5.58159727E+01  7.38742993E+00 -1.82591352E+00  5.34704025E+00
  22   22   22     N    7   --   5.61807376E+01  7.36345637E+00 -1.77593926E+00  5.35947248E+00
  23   23   23     N    7   --   6.38550259E+01  7.34054837E+00 -2.36032085E+00  5.33024363E+00
  24   24   24     N    7   --   5.57818001E+01  7.38963083E+00 -1.82520010E+00  5.35298351E+00
  25   25   25     Mn   25  --   1.19681331E+02  2.42188274E+01  1.59801225E+00  1.47868363E+01
  26   26   26     Mn   25  --   1.31194118E+02  2.47221151E+01  1.24201223E+00  1.48232916E+01
  27   27   27     Mn   25  --   1.19436844E+02  2.43513455E+01  1.58996226E+00  1.47941739E+01
  28   28   28     Mn   25  --   1.53468398E+02  2.45292219E+01  1.34107164E+00  1.47732005E+01
  29   29   29     Mn   25  --   1.18860326E+02  2.52393729E+01  1.57340340E+00  1.47882637E+01
  30   30   30     Mn   25  --   1.28337096E+02  2.53534013E+01  1.24509712E+00  1.47931050E+01
  31   31   31     Sn   50  --   2.02306621E+02  4.85031608E+01  2.68483611E-02  1.39923859E+01
  32   32   32     Sn   50  --   1.81536491E+02  5.51832087E+01  1.46828523E+00  1.36117145E+01
  33   33   33     Sn   50  --   1.95926101E+02  4.82190073E+01  4.76433849E-01  1.39076977E+01
  34   34   34     Sn   50  --   1.56448832E+02  4.80027404E+01  1.38159990E+00  1.36942933E+01
  35   35   35     Sn   50  --   1.42636395E+02  4.79794089E+01  2.00579245E+00  1.35254388E+01
  36   36   36     Sn   50  --   2.10503336E+02  4.84107831E+01  1.21074854E-02  1.40079527E+01
  37   37   37     Sn   50  --   1.95776485E+02  4.84633196E+01  1.36550865E+00  1.37132409E+01
  38   38   38     Sn   50  --   2.13333881E+02  4.83488432E+01  5.10608067E-01  1.38762268E+01
  39   39   39     Sn   50  --   1.58227185E+02  4.80308884E+01  1.38703167E+00  1.36907497E+01
  40   40   40     Sn   50  --   1.43256347E+02  4.85985891E+01  1.99382531E+00  1.35326358E+01
  41   41   41     Sn   50  --   1.94583825E+02  5.46267685E+01 -1.17089312E-01  1.40975516E+01
  42   42   42     Sn   50  --   1.93395314E+02  4.95213372E+01  1.38143681E+00  1.37056924E+01
  43   43   43     Sn   50  --   1.90718141E+02  4.82065043E+01  4.80854225E-01  1.39015820E+01
  44   44   44     Sn   50  --   2.02826584E+02  4.85996615E+01  1.57893410E-02  1.39998729E+01
  45   45   45     Sn   50  --   1.95856683E+02  4.84390293E+01  4.78666824E-01  1.39062913E+01
  46   46   46     Sn   50  --   1.57308752E+02  4.85779784E+01  1.38286316E+00  1.36913779E+01
  47   47   47     Sn   50  --   1.43417248E+02  4.80040917E+01  2.01145444E+00  1.35228144E+01
  48   48   48     Sn   50  --   2.08096949E+02  4.83986585E+01  7.39602781E-03  1.40107996E+01
  49   49   49     Sn   50  --   1.96371062E+02  4.82160918E+01  1.36571176E+00  1.37140227E+01
  50   50   50     Sn   50  --   2.12125544E+02  4.82316346E+01  5.12546147E-01  1.38834178E+01
  51   51   51     Sn   50  --   1.58559955E+02  4.80662246E+01  1.39737295E+00  1.36914426E+01
  52   52   52     Sn   50  --   1.92514462E+02  4.92725425E+01 -1.90503498E-04  1.40043036E+01
  53   53   53     Sn   50  --   1.93117197E+02  4.84431331E+01  1.37459425E+00  1.37027809E+01
  54   54   54     Sn   50  --   1.91237766E+02  4.82847903E+01  4.84962401E-01  1.38992448E+01
------------------------------------------------------------------------------------------------
  Sum                            6.49316271E+03  1.46116815E+03  5.89008786E-10  5.22000001E+02
```

critic2 took 35.9 s, reading the grids included, with 16 threads (AMD EPYC).

| Element | Valence | Mean N | Hirshfeld charge (e) | Bader charge (e) |
| --- | --- | --- | --- | --- |
| Mn | 15 | 14.793 | +0.207 | +1.276 |
| Sn | 14 | 13.803 | +0.197 | +0.762 |
| H | 1 | 0.951 | +0.049 | +0.381 |
| N | 5 | 5.347 | -0.347 | -1.569 |

The nominal charges are oxidation states that were assumed with the composition, and not calculated, so they need not be this structure's. Against them the mean Bader charges are Mn +1.28 for +2 (64%), Sn +0.76 for +2 (38%), H +0.38 for -1 (the opposite sign) and N -1.57 for -3 (52%).

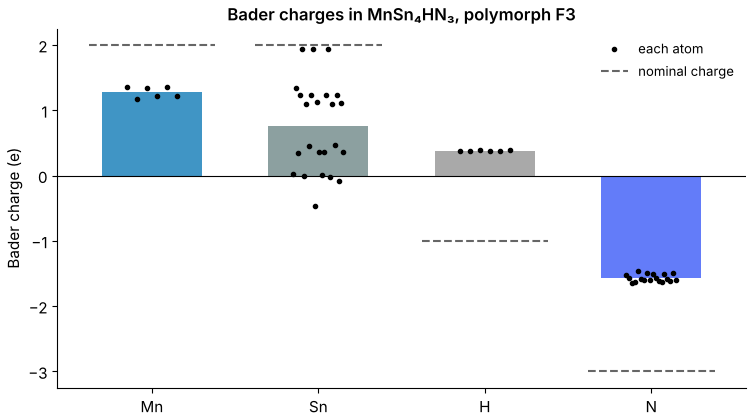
Ordering F3-4 (P1). The Bader charge of each atom (dots) and each element's mean (bars), with the assumed nominal charges (dashed).

Neighbours are pairs with no third atom in the sphere that they span, and within 1.2 times either atom's nearest distance, with each distance scaled by the two covalent radii. A contact with under a fifth of the density of the densest one between the same elements is left out, as is one whose line dips twice. Along each pair's straight line the density of all electrons was interpolated, and its least value found. That lies close to the bond critical point of an unbent bond. It is low where closed shells touch, and higher where electrons are shared. Its place divides the distance into two radii.

| Pair | Distance (Å) | In the cell | Least density (e/Å³) | First radius (Å) | Second radius (Å) |
| --- | --- | --- | --- | --- | --- |
| H5–N14 | 1.028 | 1 | 2.205 | 0.26 | 0.77 |
| H2–N5 | 1.029 | 1 | 2.207 | 0.26 | 0.77 |
| H3–N8 | 1.029 | 1 | 2.194 | 0.26 | 0.77 |
| H6–N17 | 1.029 | 1 | 2.194 | 0.26 | 0.77 |
| H1–N1 | 1.030 | 1 | 2.203 | 0.26 | 0.77 |
| H4–N10 | 1.030 | 1 | 2.202 | 0.27 | 0.76 |
| Sn10–N12 | 2.040 | 1 | 0.784 | 1.04 | 1.00 |
| Sn5–N4 | 2.060 | 1 | 0.750 | 1.05 | 1.01 |
| Sn17–N13 | 2.065 | 1 | 0.742 | 1.05 | 1.01 |
| Sn5–N6 | 2.068 | 1 | 0.741 | 1.05 | 1.01 |
| Sn5–N9 | 2.069 | 1 | 0.741 | 1.06 | 1.01 |
| Sn10–N9 | 2.070 | 1 | 0.738 | 1.06 | 1.01 |
| Sn17–N6 | 2.070 | 1 | 0.739 | 1.06 | 1.01 |
| Sn10–N18 | 2.071 | 1 | 0.736 | 1.06 | 1.01 |
| Sn17–N18 | 2.073 | 1 | 0.734 | 1.06 | 1.02 |
| Sn5–N15 | 2.075 | 1 | 0.731 | 1.06 | 1.02 |
| Sn17–N15 | 2.075 | 1 | 0.732 | 1.06 | 1.02 |
| Sn10–N7 | 2.089 | 1 | 0.708 | 1.07 | 1.02 |
| Sn9–N4 | 2.094 | 1 | 0.699 | 1.07 | 1.03 |
| Sn21–N13 | 2.097 | 1 | 0.695 | 1.07 | 1.03 |
| Sn4–N16 | 2.107 | 1 | 0.687 | 1.07 | 1.03 |
| Sn16–N16 | 2.110 | 1 | 0.683 | 1.08 | 1.03 |
| Sn2–N10 | 2.128 | 1 | 0.665 | 1.09 | 1.04 |
| Sn2–N1 | 2.130 | 1 | 0.664 | 1.09 | 1.04 |
| Sn16–N7 | 2.136 | 1 | 0.645 | 1.09 | 1.05 |
| Sn4–N7 | 2.138 | 1 | 0.642 | 1.09 | 1.05 |
| Sn20–N3 | 2.141 | 1 | 0.636 | 1.09 | 1.05 |
| Sn4–N11 | 2.149 | 1 | 0.638 | 1.10 | 1.05 |
| Sn16–N2 | 2.156 | 1 | 0.629 | 1.08 | 1.08 |
| Sn21–N11 | 2.159 | 1 | 0.626 | 1.08 | 1.08 |
| Sn2–N5 | 2.160 | 1 | 0.622 | 1.08 | 1.08 |
| Sn9–N2 | 2.161 | 1 | 0.624 | 1.10 | 1.06 |
| Sn21–N2 | 2.162 | 1 | 0.622 | 1.10 | 1.06 |
| Sn9–N11 | 2.167 | 1 | 0.616 | 1.08 | 1.08 |
| Sn19–N14 | 2.171 | 1 | 0.613 | 1.09 | 1.09 |
| Sn7–N14 | 2.174 | 1 | 0.609 | 1.09 | 1.09 |
| Sn8–N12 | 2.194 | 1 | 0.571 | 1.12 | 1.08 |
| Sn23–N1 | 2.195 | 1 | 0.576 | 1.10 | 1.10 |
| Sn12–N10 | 2.198 | 1 | 0.572 | 1.10 | 1.10 |
| Sn12–N17 | 2.203 | 1 | 0.572 | 1.10 | 1.10 |
| Sn12–N8 | 2.209 | 1 | 0.564 | 1.10 | 1.10 |
| Sn23–N8 | 2.215 | 1 | 0.558 | 1.11 | 1.11 |
| Sn23–N17 | 2.221 | 1 | 0.550 | 1.11 | 1.11 |
| Sn7–N5 | 2.234 | 1 | 0.536 | 1.12 | 1.12 |
| Sn19–N17 | 2.240 | 1 | 0.530 | 1.12 | 1.12 |
| Sn19–N5 | 2.244 | 1 | 0.524 | 1.12 | 1.12 |
| Sn7–N8 | 2.245 | 1 | 0.525 | 1.12 | 1.12 |
| Sn13–N6 | 2.254 | 1 | 0.503 | 1.13 | 1.13 |
| Sn24–N15 | 2.255 | 1 | 0.503 | 1.13 | 1.13 |
| Sn15–N9 | 2.264 | 1 | 0.494 | 1.13 | 1.13 |
| Sn3–N18 | 2.270 | 1 | 0.489 | 1.14 | 1.14 |
| Mn3–N3 | 1.994 | 1 | 0.667 | 1.00 | 1.00 |
| Mn5–N3 | 1.997 | 1 | 0.657 | 0.98 | 1.02 |
| Mn1–N3 | 2.002 | 1 | 0.650 | 0.98 | 1.02 |
| Mn6–N16 | 2.047 | 1 | 0.599 | 1.00 | 1.04 |
| Mn1–N12 | 2.051 | 1 | 0.585 | 1.00 | 1.05 |
| Mn3–N12 | 2.058 | 1 | 0.574 | 1.01 | 1.05 |
| Mn5–N18 | 2.067 | 1 | 0.558 | 1.01 | 1.05 |
| Mn6–N4 | 2.070 | 1 | 0.563 | 1.01 | 1.06 |
| Mn6–N13 | 2.072 | 1 | 0.561 | 1.02 | 1.06 |
| Mn3–N15 | 2.074 | 1 | 0.549 | 1.02 | 1.06 |
| Mn5–N16 | 2.074 | 1 | 0.547 | 1.02 | 1.06 |
| Mn5–N9 | 2.080 | 1 | 0.540 | 1.02 | 1.06 |
| Mn1–N6 | 2.087 | 1 | 0.534 | 1.02 | 1.06 |
| Mn3–N11 | 2.089 | 1 | 0.526 | 1.02 | 1.07 |
| Mn1–N2 | 2.090 | 1 | 0.525 | 1.02 | 1.07 |
| Mn2–N4 | 2.096 | 1 | 0.530 | 1.03 | 1.07 |
| Mn2–N13 | 2.101 | 1 | 0.524 | 1.03 | 1.07 |
| Mn4–N14 | 2.112 | 1 | 0.514 | 1.03 | 1.08 |
| Mn4–N10 | 2.113 | 1 | 0.513 | 1.04 | 1.08 |
| Mn4–N1 | 2.125 | 1 | 0.499 | 1.02 | 1.10 |
| Mn2–N7 | 2.126 | 1 | 0.495 | 1.04 | 1.08 |
| Mn4–Sn11 | 2.804 | 1 | 0.290 | 1.23 | 1.57 |
| Mn2–Sn11 | 2.818 | 1 | 0.282 | 1.24 | 1.58 |
| Mn6–Sn22 | 2.873 | 1 | 0.228 | 1.29 | 1.58 |
| Sn2–Sn22 | 2.843 | 1 | 0.354 | 1.48 | 1.36 |
| Sn1–Sn4 | 2.848 | 1 | 0.351 | 1.37 | 1.48 |
| Sn14–Sn16 | 2.873 | 1 | 0.340 | 1.38 | 1.49 |
| Sn6–Sn9 | 2.885 | 1 | 0.333 | 1.38 | 1.50 |
| Sn18–Sn21 | 2.908 | 1 | 0.323 | 1.40 | 1.51 |
| Sn1–Sn11 | 3.105 | 1 | 0.214 | 1.58 | 1.52 |
| Sn11–Sn22 | 3.109 | 1 | 0.214 | 1.55 | 1.55 |
| Sn14–Sn18 | 3.137 | 1 | 0.213 | 1.57 | 1.57 |
| Sn22–Sn6 | 3.152 | 1 | 0.208 | 1.58 | 1.58 |
| Sn18–Sn22 | 3.159 | 1 | 0.203 | 1.58 | 1.58 |
| Sn13–Sn15 | 3.168 | 1 | 0.208 | 1.58 | 1.58 |
| Sn24–Sn3 | 3.176 | 1 | 0.205 | 1.59 | 1.59 |
| Sn13–Sn3 | 3.184 | 1 | 0.203 | 1.59 | 1.59 |
| Sn18–Sn6 | 3.193 | 1 | 0.195 | 1.60 | 1.60 |
| Sn1–Sn14 | 3.214 | 1 | 0.192 | 1.61 | 1.61 |
| Sn15–Sn24 | 3.233 | 1 | 0.188 | 1.62 | 1.62 |
| Sn1–Sn18 | 3.242 | 1 | 0.179 | 1.62 | 1.62 |
| Sn14–Sn6 | 3.263 | 1 | 0.175 | 1.60 | 1.66 |
| Sn11–Sn6 | 3.280 | 1 | 0.162 | 1.64 | 1.64 |
| Sn20–Sn24 | 3.290 | 1 | 0.168 | 1.61 | 1.68 |
| Sn13–Sn8 | 3.298 | 1 | 0.169 | 1.68 | 1.62 |
| Sn24–Sn8 | 3.319 | 1 | 0.165 | 1.66 | 1.66 |
| Sn13–Sn20 | 3.365 | 1 | 0.149 | 1.72 | 1.65 |
| Sn20–Sn8 | 3.367 | 1 | 0.147 | 1.68 | 1.68 |
| Sn15–Sn3 | 3.370 | 1 | 0.155 | 1.69 | 1.69 |
| Sn11–Sn14 | 3.371 | 1 | 0.141 | 1.65 | 1.72 |
| Sn13–Sn24 | 3.385 | 1 | 0.151 | 1.69 | 1.69 |
| Sn13–Sn24 | 3.387 | 1 | 0.152 | 1.69 | 1.69 |
| Sn15–Sn3 | 3.401 | 1 | 0.148 | 1.70 | 1.70 |
| Sn20–Sn8 | 3.406 | 1 | 0.138 | 1.70 | 1.70 |
| Sn20–Sn3 | 3.446 | 1 | 0.132 | 1.69 | 1.76 |
| Sn15–Sn8 | 3.447 | 1 | 0.136 | 1.76 | 1.69 |
| Sn15–Sn20 | 3.462 | 1 | 0.130 | 1.77 | 1.70 |
| Sn3–Sn8 | 3.485 | 1 | 0.129 | 1.78 | 1.71 |
| Sn12–Sn3 | 3.581 | 1 | 0.109 | 1.86 | 1.72 |
| Sn15–Sn23 | 3.589 | 1 | 0.108 | 1.72 | 1.87 |

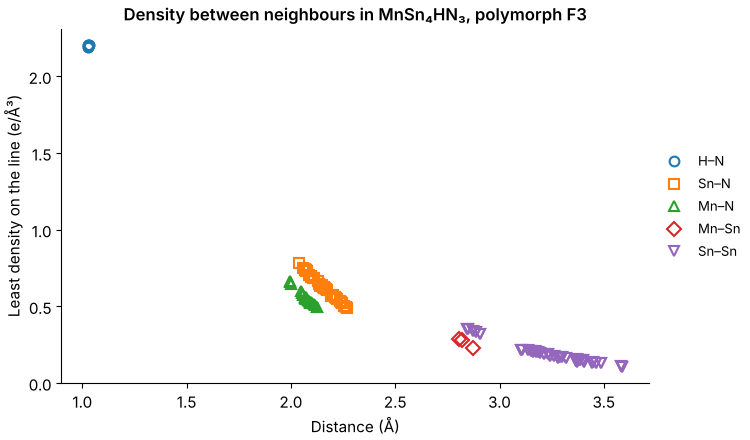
Ordering F3-4 (P1). The least electron density on the straight line between each pair of neighbours, against their distance.

This is the density in e/Å³ along the densest contact of each pair of elements, against the share of the way from the first atom to the second.

| Share | H–N, 1.03 Å | Sn–N, 2.04 Å | Mn–N, 1.99 Å | Mn–Sn, 2.80 Å | Sn–Sn, 2.84 Å |
| --- | --- | --- | --- | --- | --- |
| 0.15 | 2.33 | 32.9 | 21.9 | 12.5 | 19.6 |
| 0.20 | 2.24 | 21.6 | 14.2 | 4.91 | 7.62 |
| 0.25 | 2.21 | 11.7 | 7.58 | 1.82 | 2.69 |
| 0.30 | 2.24 | 5.53 | 3.73 | 0.758 | 1.13 |
| 0.35 | 2.31 | 2.62 | 1.87 | 0.411 | 0.641 |
| 0.40 | 2.42 | 1.4 | 1.05 | 0.308 | 0.464 |
| 0.45 | 2.58 | 0.926 | 0.736 | 0.29 | 0.387 |
| 0.50 | 2.78 | 0.789 | 0.667 | 0.31 | 0.356 |
| 0.55 | 3.01 | 0.818 | 0.744 | 0.362 | 0.361 |
| 0.60 | 3.28 | 0.963 | 0.945 | 0.463 | 0.415 |
| 0.65 | 3.59 | 1.23 | 1.28 | 0.671 | 0.581 |
| 0.70 | 4.08 | 1.62 | 1.75 | 1.22 | 1.08 |
| 0.75 | 5.45 | 2.16 | 2.39 | 2.89 | 2.68 |
| 0.80 | 10.3 | 2.81 | 3.17 | 8.05 | 7.67 |
| 0.85 | 28.5 | 3.76 | 4.29 | 20.1 | 19.5 |

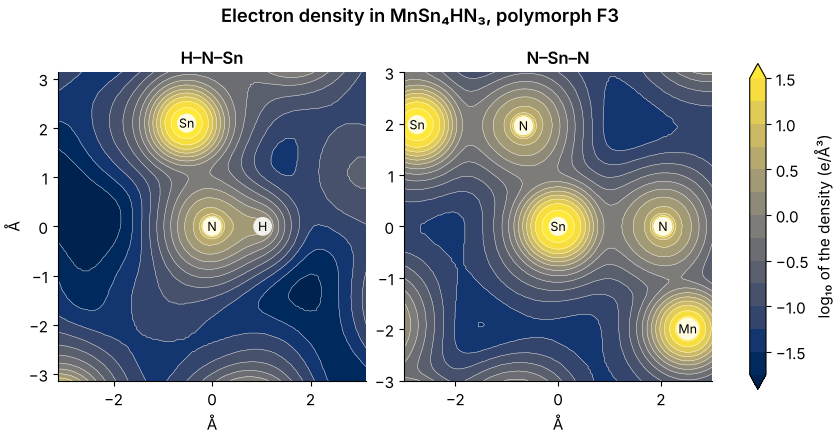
Ordering F3-4 (P1). The density of all electrons in planes through H–N–Sn and N–Sn–N, with contours a quarter of a decade apart. Atoms within 0.35 Å of a plane are labelled.

The electron localisation function, ELF, is near 1 where electrons pair, 0.5 in a uniform gas, and near 0 between closed shells. It was found from the smooth valence orbitals, as the mean of the two spins', on a grid of 42×54×108 points, so it is only qualitative near a nucleus, and means nothing inside the cores. These are its values along the same lines.

| Share | H–N | Sn–N | Mn–N | Mn–Sn | Sn–Sn |
| --- | --- | --- | --- | --- | --- |
| 0.25 | 0.98 | 0.04 | 0.69 | 0.44 | 0.24 |
| 0.30 | 0.97 | 0.11 | 0.57 | 0.21 | 0.38 |
| 0.35 | 0.96 | 0.20 | 0.37 | 0.15 | 0.45 |
| 0.40 | 0.94 | 0.28 | 0.20 | 0.31 | 0.54 |
| 0.45 | 0.91 | 0.33 | 0.17 | 0.53 | 0.66 |
| 0.50 | 0.88 | 0.41 | 0.28 | 0.64 | 0.69 |
| 0.55 | 0.82 | 0.53 | 0.51 | 0.63 | 0.55 |
| 0.60 | 0.74 | 0.69 | 0.71 | 0.54 | 0.39 |
| 0.65 | 0.63 | 0.78 | 0.82 | 0.48 | 0.34 |
| 0.70 | 0.50 | 0.80 | 0.85 | 0.41 | 0.30 |
| 0.75 | 0.36 | 0.75 | 0.81 | 0.26 | 0.20 |

| Pair | Mean ELF where the density is least |
| --- | --- |
| H–N | 0.98 |
| Sn–N | 0.37 |
| Mn–N | 0.25 |
| Mn–Sn | 0.47 |
| Sn–Sn | 0.45 |

Its maxima above 0.6 that lie over 0.45 Å from every nucleus mark bonding pairs, lone pairs, or the closed outer shell of an anion or a cation. One this close to a heavy atom can lie inside its core. In a void with almost no density the function is unreliable. Those over 0.5 Å beyond the nearest atom's covalent radius aren't listed. This is the highest beside each site.

| Nearest site | ELF | Fractional position | Distance (Å) | Next nearest | Its distance (Å) |
| --- | --- | --- | --- | --- | --- |
| N1 | 0.90 | 0.429 0.889 0.065 | 0.64 | H1 | 1.38 |
| N10 | 0.90 | 0.071 0.889 0.065 | 0.60 | H4 | 1.34 |
| N14 | 0.89 | 0.310 0.130 0.056 | 0.58 | H5 | 1.40 |
| N6 | 0.88 | 0.476 0.444 0.472 | 0.64 | Mn1 | 1.47 |
| N15 | 0.88 | 0.976 0.444 0.472 | 0.60 | Mn3 | 1.49 |
| N7 | 0.88 | 0.143 0.944 0.639 | 0.66 | Mn2 | 1.51 |
| N5 | 0.88 | 0.762 0.222 0.074 | 0.66 | H2 | 1.36 |
| N9 | 0.88 | 0.786 0.889 0.481 | 0.59 | Mn5 | 1.50 |
| N18 | 0.88 | 0.429 0.870 0.481 | 0.63 | Mn5 | 1.46 |
| N17 | 0.88 | 0.643 0.463 0.093 | 0.64 | H6 | 1.42 |
| N11 | 0.88 | 0.000 0.333 0.593 | 0.66 | Mn3 | 1.44 |
| N8 | 0.88 | 0.143 0.463 0.093 | 0.65 | H3 | 1.42 |
| N2 | 0.88 | 0.500 0.333 0.593 | 0.66 | Mn1 | 1.44 |
| N4 | 0.87 | 0.929 0.722 0.648 | 0.61 | Mn2 | 1.49 |
| N13 | 0.87 | 0.262 0.704 0.648 | 0.61 | Mn2 | 1.52 |
| N16 | 0.87 | 0.667 0.019 0.593 | 0.61 | Mn5 | 1.48 |
| N12 | 0.87 | 0.262 0.222 0.472 | 0.65 | Mn1 | 1.40 |
| N3 | 0.84 | 0.595 0.222 0.463 | 0.64 | Mn1 | 1.42 |
| Sn7 | 0.73 | 0.119 0.315 0.213 | 1.43 | Sn8 | 2.65 |
| Sn19 | 0.72 | 0.690 0.259 0.204 | 1.45 | Sn20 | 2.59 |
| Mn6 | 0.72 | 0.619 0.796 0.648 | 0.47 | N13 | 1.94 |
| Mn4 | 0.72 | 0.262 0.963 0.056 | 0.49 | N10 | 1.92 |
| Mn2 | 0.72 | 0.119 0.759 0.685 | 0.45 | N4 | 1.91 |
| Mn5 | 0.72 | 0.571 0.000 0.509 | 0.47 | N18 | 1.86 |
| Mn1 | 0.72 | 0.476 0.259 0.519 | 0.45 | N3 | 1.85 |
| Mn3 | 0.71 | 0.976 0.296 0.481 | 0.46 | N12 | 1.80 |
| Sn2 | 0.70 | 0.714 0.852 0.935 | 1.40 | Sn22 | 1.50 |
| Sn11 | 0.70 | 0.190 0.833 0.935 | 1.46 | Mn4 | 1.66 |
| Sn4 | 0.68 | 0.000 0.167 0.769 | 1.37 | Sn1 | 1.49 |
| Sn16 | 0.68 | 0.524 0.204 0.769 | 1.38 | Sn14 | 1.53 |
| Sn21 | 0.68 | 0.333 0.500 0.778 | 1.45 | Sn18 | 1.46 |
| Sn23 | 0.68 | 0.476 0.667 0.222 | 1.39 | Sn15 | 2.57 |
| Sn12 | 0.68 | 0.976 0.667 0.222 | 1.39 | Sn3 | 2.56 |
| Sn9 | 0.67 | 0.881 0.500 0.769 | 1.36 | Sn6 | 1.59 |
| Sn20 | 0.67 | 0.571 0.056 0.250 | 1.45 | H1 | 1.97 |
| Sn18 | 0.65 | 0.405 0.574 0.954 | 1.52 | H6 | 2.09 |
| Sn6 | 0.64 | 0.905 0.574 0.954 | 1.50 | H3 | 2.06 |
| Sn8 | 0.63 | 0.071 0.074 0.241 | 1.50 | H4 | 1.88 |
| Sn22 | 0.62 | 0.690 0.889 0.778 | 1.43 | Mn6 | 1.72 |
| Sn14 | 0.61 | 0.548 0.204 0.944 | 1.46 | H5 | 1.93 |
| Sn1 | 0.60 | 0.048 0.241 0.944 | 1.48 | H2 | 1.87 |

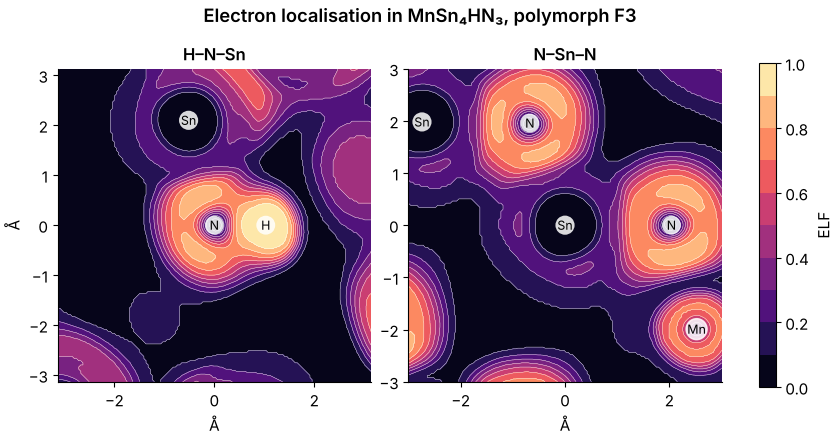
Ordering F3-4 (P1). The electron localisation function of the valence electrons in planes through H–N–Sn and N–Sn–N. Atoms within 0.35 Å of a plane are labelled, and values inside their cores mean nothing. Any specks or ragged edges where the density is low are numerical noise.

VASP averages an electron's electrostatic energy in the smooth density over a small sphere round each nucleus. Between atoms of one element, a lower energy tends to bind the core electrons more tightly. It isn't a core level, which also feels exchange and correlation, and the true shape of the atom's own shells inside its sphere. So calculated core levels can split by more or less. These are VASP's values in eV, with the atoms in order of atomic number.

```
 average (electrostatic) potential at core
       1 -34.2802       2 -34.3038       3 -34.0096       4 -34.3075       5 -33.8533
       6 -34.0174       7-121.5760       8-121.3030       9-120.1414      10-121.1597
      11-121.8221      12-121.4496      13-121.5505      14-121.5956      15-121.3186
      16-121.5835      17-121.3067      18-120.8215      19-121.1871      20-121.2127
      21-121.3942      22-120.9816      23-121.5931      24-121.3183      25 -93.0794
      26 -93.8295      27 -93.0189      28 -93.7602      29 -93.1106      30 -93.8916
      31 -80.8355      32 -81.5035      33 -80.9308      34 -81.2139      35 -81.4729
      36 -80.8195      37 -80.9678      38 -80.8926      39 -81.2279      40 -81.3556
      41 -80.2958      42 -80.9981      43 -80.9581      44 -80.8180      45 -80.9330
      46 -81.2324      47 -81.4844      48 -80.8262      49 -80.9422      50 -80.7042
      51 -81.2275      52 -80.9623      53 -81.0315      54 -80.9491
```

| Site | Energy at the core (eV) | Below the element's mean (eV) | Madelung potential of the Bader charges (V) | Of the nominal charges (V) |
| --- | --- | --- | --- | --- |
| Mn1 | -93.079 | -0.37 | -22.05 | -44.15 |
| Mn2 | -93.829 | +0.38 | -14.75 | -17.01 |
| Mn3 | -93.019 | -0.43 | -22.06 | -44.26 |
| Mn4 | -93.760 | +0.31 | -12.69 | -32.49 |
| Mn5 | -93.111 | -0.34 | -21.55 | -43.62 |
| Mn6 | -93.892 | +0.44 | -15.55 | -20.06 |
| Sn1 | -80.835 | -0.19 | +1.78 | +7.69 |
| Sn2 | -81.504 | +0.48 | -12.86 | -30.72 |
| Sn3 | -80.931 | -0.09 | -1.68 | -12.40 |
| Sn4 | -81.214 | +0.19 | -14.78 | -17.50 |
| Sn5 | -81.473 | +0.45 | -24.72 | -43.66 |
| Sn6 | -80.820 | -0.20 | +1.74 | +9.07 |
| Sn7 | -80.968 | -0.06 | -9.17 | -35.96 |
| Sn8 | -80.893 | -0.13 | -3.27 | -14.84 |
| Sn9 | -81.228 | +0.20 | -14.82 | -16.86 |
| Sn10 | -81.356 | +0.33 | -24.94 | -43.73 |
| Sn11 | -80.296 | -0.73 | +5.15 | +13.42 |
| Sn12 | -80.998 | -0.03 | -9.39 | -34.12 |
| Sn13 | -80.958 | -0.07 | -1.80 | -11.21 |
| Sn14 | -80.818 | -0.21 | – | +6.77 |
| Sn15 | -80.933 | -0.09 | -1.72 | -12.56 |
| Sn16 | -81.232 | +0.21 | -14.79 | -17.28 |
| Sn17 | -81.484 | +0.46 | -24.74 | -43.78 |
| Sn18 | -80.826 | -0.20 | +1.79 | +8.21 |
| Sn19 | -80.942 | -0.08 | -9.17 | -35.94 |
| Sn20 | -80.704 | -0.32 | -3.87 | -15.16 |
| Sn21 | -81.228 | +0.20 | -14.91 | -16.81 |
| Sn22 | -80.962 | -0.06 | +2.90 | +14.11 |
| Sn23 | -81.031 | +0.01 | -9.30 | -33.92 |
| Sn24 | -80.949 | -0.08 | -1.79 | -11.34 |
| H1 | -34.280 | +0.15 | -9.98 | -25.37 |
| H2 | -34.304 | +0.18 | -12.03 | -21.21 |
| H3 | -34.010 | -0.12 | -13.15 | -23.43 |
| H4 | -34.307 | +0.18 | -9.86 | -25.46 |
| H5 | -33.853 | -0.28 | -12.57 | -21.32 |
| H6 | -34.017 | -0.11 | -13.11 | -23.63 |
| N1 | -121.576 | +0.28 | +18.29 | +5.86 |
| N2 | -121.303 | +0.01 | +12.36 | +22.27 |
| N3 | -120.141 | -1.15 | +12.64 | +17.82 |
| N4 | -121.160 | -0.14 | +15.09 | +25.09 |
| N5 | -121.822 | +0.53 | +16.89 | +3.69 |
| N6 | -121.450 | +0.15 | +13.72 | +16.18 |
| N7 | -121.550 | +0.26 | +14.01 | +23.08 |
| N8 | -121.596 | +0.30 | +16.86 | +3.90 |
| N9 | -121.319 | +0.02 | +14.26 | +16.15 |
| N10 | -121.584 | +0.29 | +18.19 | +5.84 |
| N11 | -121.307 | +0.01 | +12.30 | +22.22 |
| N12 | -120.822 | -0.47 | +13.05 | +16.69 |
| N13 | -121.187 | -0.11 | +14.96 | +25.30 |
| N14 | -121.213 | -0.08 | +17.24 | +4.81 |
| N15 | -121.394 | +0.10 | +13.74 | +16.01 |
| N16 | -120.982 | -0.31 | +13.46 | +23.24 |
| N17 | -121.593 | +0.30 | +16.94 | +3.68 |
| N18 | -121.318 | +0.02 | +14.21 | +16.09 |

The Madelung potentials are Ewald sums over point charges at the other nuclei. A higher one binds electrons more tightly, but it leaves out the atom's own charge and the shapes of its neighbours, so it need not follow small shifts. Their energy, E = ½ Σ qV, is -8.06 eV per atom with the Bader charges and -17.07 with the nominal ones.

### Ordering F3-12 (P1)

The cell has 54 atoms, and these vectors in Å, which fix the axes x, y and z and all fractional coordinates: a₁ = (6.7879, 0.0000, 0.0000); a₂ = (-1.7894, 8.5689, 0.0000); a₃ = (-1.6449, -2.7745, 16.5537). The density is that of r²SCAN+rVV10 in VASP at 600 eV, on a 5×4×2 mesh of k-points, and is tabulated on a grid of 120×150×288 points. A Hubbard U − J of 2.4 eV on the d shell of Mn is added, as calculated in VASP for this composition, chosen within the range tried to match HSE06's moment, and the structure is kept as it was relaxed, without a U and with the relaxation's own spins. That relaxation ended with no gap. The spins are parallel, as in the relaxation, which need not be the lowest order.

```
       N       E                     dE             d eps       ncg     rms          rms(c)
DAV:   1     0.165764934491E+05    0.16576E+05   -0.84495E+04 34336   0.115E+04
DAV:   2     0.792975241404E+04   -0.86467E+04   -0.72820E+04 36156   0.226E+03
DAV:   3     0.246275099210E+04   -0.54670E+04   -0.50649E+04 41488   0.958E+02
DAV:   4     0.767418424970E+02   -0.23860E+04   -0.22755E+04 53456   0.967E+02
DAV:   5    -0.686167607772E+03   -0.76291E+03   -0.67655E+03 55520   0.630E+02
DAV:   6    -0.935598611314E+03   -0.24943E+03   -0.22683E+03 56932   0.355E+02    0.711E+01
DAV:   7    -0.831878678771E+03    0.10372E+03   -0.62989E+02 52240   0.276E+02    0.370E+01
DAV:   8    -0.856286154071E+03   -0.24407E+02   -0.30335E+02 57024   0.128E+02    0.329E+01
DAV:   9    -0.852890966297E+03    0.33952E+01   -0.93104E+01 55464   0.981E+01    0.135E+01
DAV:  10    -0.858581270953E+03   -0.56903E+01   -0.52220E+01 56960   0.513E+01    0.170E+01
DAV:  11    -0.859806779920E+03   -0.12255E+01   -0.91141E+00 55968   0.293E+01    0.194E+01
DAV:  12    -0.859003205841E+03    0.80357E+00   -0.36362E+00 57016   0.230E+01    0.108E+01
DAV:  13    -0.858781317840E+03    0.22189E+00   -0.14593E+00 55760   0.984E+00    0.801E+00
DAV:  14    -0.858540298933E+03    0.24102E+00   -0.78871E-01 56752   0.646E+00    0.510E+00
DAV:  15    -0.858468750251E+03    0.71549E-01   -0.38914E-01 57024   0.511E+00    0.307E+00
DAV:  16    -0.858450757868E+03    0.17992E-01   -0.13454E-01 56728   0.364E+00    0.203E+00
DAV:  17    -0.858436589243E+03    0.14169E-01   -0.13791E-01 53416   0.370E+00    0.400E-01
DAV:  18    -0.858440899987E+03   -0.43107E-02   -0.38096E-02 52952   0.221E+00    0.352E-01
DAV:  19    -0.858442323380E+03   -0.14234E-02   -0.94103E-03 56064   0.733E-01    0.350E-01
DAV:  20    -0.858442645282E+03   -0.32190E-03   -0.22878E-03 49400   0.456E-01    0.207E-01
DAV:  21    -0.858442809333E+03   -0.16405E-03   -0.11595E-03 49000   0.453E-01    0.142E-01
DAV:  22    -0.858442862553E+03   -0.53220E-04   -0.56402E-04 45320   0.231E-01    0.722E-02
DAV:  23    -0.858442848127E+03    0.14427E-04   -0.26334E-04 34304   0.173E-01    0.335E-02
DAV:  24    -0.858442859244E+03   -0.11118E-04   -0.16938E-04 33112   0.944E-02    0.144E-02
DAV:  25    -0.858442885659E+03   -0.26414E-04   -0.53058E-05 26432   0.735E-02    0.812E-03
DAV:  26    -0.858442902237E+03   -0.16579E-04   -0.17608E-05 23424   0.464E-02    0.441E-03
DAV:  27    -0.858442904372E+03   -0.21344E-05   -0.95602E-06 22512   0.422E-02
   1 F= -.85844290E+03 E0= -.85842105E+03  d E =-.437187E-01  mag=    29.1353
```

This is critic2's table, with the atoms in order of atomic number. Volumes are in bohr³, each of 0.14818 Å³. The last column has the valence electrons in each basin, and the columns cp, ncp and mult, which label the sites, aren't used. Nor are Pop and Lap, the sums of the whole density and its Laplacian, which the cusps spoil.

```
* Integrated atomic properties
# Integrable properties 1 to 4
# Id   cp   ncp   Name  Z   mult     Volume            Pop             Lap          electrons
  1    1    1      H    1   --   3.10612927E+01  6.25864757E-01 -1.86048923E-01  6.24442781E-01
  2    2    2      H    1   --   2.42375370E+01  6.32918444E-01  1.84028678E-02  6.31470116E-01
  3    3    3      H    1   --   2.68509743E+01  6.15639895E-01  3.34869370E-02  6.14142063E-01
  4    4    4      H    1   --   3.09382774E+01  6.29745244E-01 -3.82356017E-02  6.28329050E-01
  5    5    5      H    1   --   2.51791497E+01  6.36117679E-01  8.91612409E-02  6.34678940E-01
  6    6    6      H    1   --   2.65071984E+01  6.13819872E-01 -4.23931227E-01  6.12307787E-01
  7    7    7      N    7   --   1.13744467E+02  8.50184679E+00  2.89805349E-03  6.51507580E+00
  8    8    8      N    7   --   9.88713556E+01  8.57907773E+00 -2.46485302E-01  6.57454213E+00
  9    9    9      N    7   --   9.97084861E+01  8.61186602E+00 -1.60859884E-01  6.62281815E+00
  10   10   10     N    7   --   9.99826870E+01  8.61560274E+00 -1.83781782E-01  6.63133749E+00
  11   11   11     N    7   --   1.02793014E+02  8.44952615E+00 -6.22052499E-02  6.46168483E+00
  12   12   12     N    7   --   9.76050440E+01  8.65999196E+00 -2.36134648E-01  6.62089321E+00
  13   13   13     N    7   --   9.83553003E+01  8.63368692E+00  1.83689115E-01  6.59499779E+00
  14   14   14     N    7   --   1.09006944E+02  8.47882729E+00  1.38850472E-01  6.48808690E+00
  15   15   15     N    7   --   9.72325856E+01  8.58786776E+00 -1.58110443E-01  6.60010145E+00
  16   16   16     N    7   --   1.12922458E+02  8.49509653E+00  1.73602618E-01  6.51068327E+00
  17   17   17     N    7   --   9.70104771E+01  8.54563027E+00  6.22874048E-01  6.55739295E+00
  18   18   18     N    7   --   9.89495732E+01  8.60821462E+00 -9.37770858E-01  6.59631194E+00
  19   19   19     N    7   --   1.01239619E+02  8.63381104E+00 -4.18413062E-01  6.64155126E+00
  20   20   20     N    7   --   1.04842644E+02  8.54714616E+00  1.40607830E-01  6.50362337E+00
  21   21   21     N    7   --   9.61014044E+01  8.63553040E+00 -7.06582086E-01  6.59301821E+00
  22   22   22     N    7   --   9.96133506E+01  8.61675338E+00 -1.48434086E+00  6.61569765E+00
  23   23   23     N    7   --   1.08131131E+02  8.54037410E+00  3.53255666E-01  6.49825315E+00
  24   24   24     N    7   --   9.85236052E+01  8.65915908E+00 -8.59191006E-01  6.61841906E+00
  25   25   25     Mn   25  --   7.58858895E+01  2.33565104E+01 -3.36259287E-01  1.36426415E+01
  26   26   26     Mn   25  --   8.82236493E+01  2.32190788E+01  1.38904391E-03  1.38130555E+01
  27   27   27     Mn   25  --   9.85711805E+01  2.33795264E+01  5.91571604E-02  1.37871003E+01
  28   28   28     Mn   25  --   7.46161928E+01  2.34269702E+01  9.98155038E-01  1.36260506E+01
  29   29   29     Mn   25  --   7.49924427E+01  2.33893441E+01  1.28823133E+00  1.36375801E+01
  30   30   30     Mn   25  --   8.48444380E+01  2.36590891E+01 -1.98122650E+01  1.37695652E+01
  31   31   31     Sn   50  --   2.04795022E+02  4.83210446E+01 -1.08111481E+00  1.39696998E+01
  32   32   32     Sn   50  --   1.38570883E+02  4.72189689E+01  7.92754284E-01  1.26756060E+01
  33   33   33     Sn   50  --   1.89741488E+02  4.81961292E+01  1.97683660E+00  1.35833062E+01
  34   34   34     Sn   50  --   1.30224373E+02  4.72895589E+01  4.83566593E-01  1.27811522E+01
  35   35   35     Sn   50  --   9.38385229E+01  4.64205564E+01  7.11231668E-02  1.20675443E+01
  36   36   36     Sn   50  --   2.16039636E+02  4.85385894E+01 -6.89983619E+00  1.39843157E+01
  37   37   37     Sn   50  --   1.65426743E+02  4.81674061E+01 -1.93555948E-01  1.28972927E+01
  38   38   38     Sn   50  --   2.06398239E+02  4.85798263E+01 -4.28162912E-01  1.36158580E+01
  39   39   39     Sn   50  --   1.30066301E+02  4.74954984E+01 -5.82644162E-02  1.27855092E+01
  40   40   40     Sn   50  --   9.52146970E+01  4.72455540E+01  1.68202075E-02  1.20629941E+01
  41   41   41     Sn   50  --   2.19110195E+02  4.88563931E+01  2.72237937E+01  1.44682021E+01
  42   42   42     Sn   50  --   1.58376140E+02  4.72310292E+01  2.89490956E-01  1.28793691E+01
  43   43   43     Sn   50  --   1.78396696E+02  4.81524089E+01 -9.06594934E-01  1.36240928E+01
  44   44   44     Sn   50  --   9.53759160E+01  4.65511248E+01 -4.71846354E-01  1.20727726E+01
  45   45   45     Sn   50  --   2.06555883E+02  4.88108956E+01 -1.49176327E+01  1.39966250E+01
  46   46   46     Sn   50  --   1.91032580E+02  4.83964379E+01 -1.01601843E+00  1.36191541E+01
  47   47   47     Sn   50  --   1.29297002E+02  4.73124344E+01  5.16647427E-01  1.27695546E+01
  48   48   48     Sn   50  --   2.15230237E+02  4.84820993E+01  1.81038201E+00  1.40155025E+01
  49   49   49     Sn   50  --   1.66582785E+02  4.72960837E+01  1.13699077E-01  1.28985712E+01
  50   50   50     Sn   50  --   2.03900141E+02  4.88172960E+01  1.25411080E+00  1.35694973E+01
  51   51   51     Sn   50  --   1.29773879E+02  4.82357534E+01 -8.33373065E-01  1.27848367E+01
  52   52   52     Sn   50  --   1.97443303E+02  1.21132052E+02  1.33523916E+01  1.40678313E+01
  53   53   53     Sn   50  --   1.59196427E+02  4.74317963E+01  8.23432316E-03  1.28848764E+01
  54   54   54     Sn   50  --   1.80450791E+02  4.82660821E+01  1.04340282E+00  1.36599823E+01
------------------------------------------------------------------------------------------------
  Sum                            6.49758025E+03  1.52102965E+03 -5.15412157E-11  5.21999999E+02
```

critic2 took 32.7 s, reading the grids included, with 16 threads (AMD EPYC).

The basins hold 522.000 of the cell's 522 valence electrons, and fill 962.84 of its 962.84 Å³. An atom's charge is the valence count that the calculation gives it, less the electrons N in its basin. Its radius is that of a sphere of the basin's volume.

The moments are sums of VASP's spin density in soft-edged spheres round the atoms, as large as can be without overlapping (radii Mn 0.91 Å). They miss the spin between the spheres, so they can lie below VASP's projected moments.

| Site | Atoms | Fractional position | Valence | N | Charge (e) | Volume (Å³) | Radius (Å) | Moment in a sphere (μB) |
| --- | --- | --- | --- | --- | --- | --- | --- | --- |
| Mn1 | 1 | 0.469 0.314 0.508 | 15 | 13.643 | +1.357 | 11.25 | 1.39 | +3.91 |
| Mn2 | 1 | 0.141 0.810 0.683 | 15 | 13.813 | +1.187 | 13.07 | 1.46 | +3.92 |
| Mn3 | 1 | 0.249 0.936 0.025 | 15 | 13.787 | +1.213 | 14.61 | 1.52 | +3.98 |
| Mn4 | 1 | 0.305 0.648 0.514 | 15 | 13.626 | +1.374 | 11.06 | 1.38 | +3.88 |
| Mn5 | 1 | 0.631 0.981 0.504 | 15 | 13.638 | +1.362 | 11.11 | 1.38 | +3.89 |
| Mn6 | 1 | 0.626 0.809 0.671 | 15 | 13.770 | +1.230 | 12.57 | 1.44 | +3.88 |
| Sn1 | 1 | 0.012 0.169 0.859 | 14 | 13.970 | +0.030 | 30.35 | 1.93 | 0.00 |
| Sn2 | 1 | 0.744 0.924 0.014 | 14 | 12.676 | +1.324 | 20.53 | 1.70 | +0.01 |
| Sn3 | 1 | 0.298 0.802 0.334 | 14 | 13.583 | +0.417 | 28.12 | 1.89 | 0.00 |
| Sn4 | 1 | 0.963 0.135 0.688 | 14 | 12.781 | +1.219 | 19.30 | 1.66 | +0.01 |
| Sn5 | 1 | 0.797 0.647 0.512 | 14 | 12.068 | +1.932 | 13.91 | 1.49 | +0.02 |
| Sn6 | 1 | 0.883 0.550 0.865 | 14 | 13.984 | +0.016 | 32.01 | 1.97 | 0.00 |
| Sn7 | 1 | 0.116 0.289 0.129 | 14 | 12.897 | +1.103 | 24.51 | 1.80 | 0.00 |
| Sn8 | 1 | 0.136 0.165 0.326 | 14 | 13.616 | +0.384 | 30.59 | 1.94 | 0.00 |
| Sn9 | 1 | 0.804 0.487 0.691 | 14 | 12.786 | +1.214 | 19.27 | 1.66 | +0.01 |
| Sn10 | 1 | 0.142 0.980 0.506 | 14 | 12.063 | +1.937 | 14.11 | 1.50 | +0.01 |
| Sn11 | 1 | 0.209 0.878 0.856 | 14 | 14.468 | -0.468 | 32.47 | 1.98 | -0.01 |
| Sn12 | 1 | 0.956 0.651 0.140 | 14 | 12.879 | +1.121 | 23.47 | 1.78 | 0.00 |
| Sn13 | 1 | 0.466 0.490 0.338 | 14 | 13.624 | +0.376 | 26.44 | 1.85 | +0.01 |
| Sn14 | 1 | 0.960 0.310 0.506 | 14 | 12.073 | +1.927 | 14.13 | 1.50 | +0.01 |
| Sn15 | 1 | 0.553 0.215 0.861 | 14 | 13.997 | +0.003 | 30.61 | 1.94 | 0.00 |
| Sn16 | 1 | 0.793 0.803 0.330 | 14 | 13.619 | +0.381 | 28.31 | 1.89 | 0.00 |
| Sn17 | 1 | 0.475 0.143 0.688 | 14 | 12.770 | +1.230 | 19.16 | 1.66 | +0.01 |
| Sn18 | 1 | 0.337 0.501 0.866 | 14 | 14.015 | -0.015 | 31.89 | 1.97 | 0.00 |
| Sn19 | 1 | 0.611 0.288 0.127 | 14 | 12.899 | +1.101 | 24.69 | 1.81 | 0.00 |
| Sn20 | 1 | 0.630 0.160 0.330 | 14 | 13.569 | +0.431 | 30.21 | 1.93 | 0.00 |
| Sn21 | 1 | 0.309 0.485 0.692 | 14 | 12.785 | +1.215 | 19.23 | 1.66 | +0.01 |
| Sn22 | 1 | 0.642 0.820 0.844 | 14 | 14.068 | -0.068 | 29.26 | 1.91 | 0.00 |
| Sn23 | 1 | 0.459 0.650 0.139 | 14 | 12.885 | +1.115 | 23.59 | 1.78 | 0.00 |
| Sn24 | 1 | 0.963 0.488 0.333 | 14 | 13.660 | +0.340 | 26.74 | 1.86 | 0.00 |
| H1 | 1 | 0.542 0.943 0.134 | 1 | 0.624 | +0.376 | 4.60 | 1.03 | 0.00 |
| H2 | 1 | 0.819 0.223 0.001 | 1 | 0.631 | +0.369 | 3.59 | 0.95 | 0.00 |
| H3 | 1 | 0.137 0.498 0.017 | 1 | 0.614 | +0.386 | 3.98 | 0.98 | 0.00 |
| H4 | 1 | 0.013 0.944 0.134 | 1 | 0.628 | +0.372 | 4.58 | 1.03 | 0.00 |
| H5 | 1 | 0.316 0.229 0.002 | 1 | 0.635 | +0.365 | 3.73 | 0.96 | 0.00 |
| H6 | 1 | 0.640 0.498 0.015 | 1 | 0.612 | +0.388 | 3.93 | 0.98 | 0.00 |
| N1 | 1 | 0.499 0.863 0.082 | 5 | 6.515 | -1.515 | 16.86 | 1.59 | +0.01 |
| N2 | 1 | 0.509 0.354 0.634 | 5 | 6.574 | -1.574 | 14.65 | 1.52 | +0.01 |
| N3 | 1 | 0.670 0.190 0.461 | 5 | 6.623 | -1.623 | 14.78 | 1.52 | +0.01 |
| N4 | 1 | 0.845 0.690 0.637 | 5 | 6.631 | -1.631 | 14.82 | 1.52 | +0.01 |
| N5 | 1 | 0.818 0.178 0.054 | 5 | 6.462 | -1.462 | 15.23 | 1.54 | 0.00 |
| N6 | 1 | 0.507 0.527 0.469 | 5 | 6.621 | -1.621 | 14.46 | 1.51 | +0.01 |
| N7 | 1 | 0.177 0.021 0.632 | 5 | 6.595 | -1.595 | 14.57 | 1.52 | 0.00 |
| N8 | 1 | 0.156 0.515 0.079 | 5 | 6.488 | -1.488 | 16.15 | 1.57 | 0.00 |
| N9 | 1 | 0.846 0.857 0.466 | 5 | 6.600 | -1.600 | 14.41 | 1.51 | +0.01 |
| N10 | 1 | 0.989 0.863 0.082 | 5 | 6.511 | -1.511 | 16.73 | 1.59 | +0.01 |
| N11 | 1 | 0.006 0.350 0.634 | 5 | 6.557 | -1.557 | 14.38 | 1.51 | +0.01 |
| N12 | 1 | 0.173 0.193 0.462 | 5 | 6.596 | -1.596 | 14.66 | 1.52 | +0.01 |
| N13 | 1 | 0.340 0.685 0.637 | 5 | 6.642 | -1.642 | 15.00 | 1.53 | -0.01 |
| N14 | 1 | 0.317 0.186 0.056 | 5 | 6.504 | -1.504 | 15.54 | 1.55 | 0.00 |
| N15 | 1 | 0.010 0.527 0.469 | 5 | 6.593 | -1.593 | 14.24 | 1.50 | +0.01 |
| N16 | 1 | 0.672 0.020 0.629 | 5 | 6.616 | -1.616 | 14.76 | 1.52 | 0.00 |
| N17 | 1 | 0.659 0.514 0.077 | 5 | 6.498 | -1.498 | 16.02 | 1.56 | 0.00 |
| N18 | 1 | 0.343 0.854 0.466 | 5 | 6.618 | -1.618 | 14.60 | 1.52 | +0.01 |

For an error bar the charges were found again in r²SCAN+U with lighter settings: 500 eV, a 2×1×1 mesh, a grid of 96×128×240 points and no rVV10.

```
* Integrated atomic properties
# Integrable properties 1 to 4
# Id   cp   ncp   Name  Z   mult     Volume            Pop             Lap          electrons
  1    1    1      H    1   --   3.12447759E+01  6.16347144E-01 -2.78711014E-01  6.14998021E-01
  2    2    2      H    1   --   2.35974275E+01  6.07157324E-01  9.11691400E-02  6.05666039E-01
  3    3    3      H    1   --   2.59245039E+01  5.90536166E-01 -9.42083354E-02  5.88998247E-01
  4    4    4      H    1   --   3.09910097E+01  6.18721726E-01 -1.30291388E+00  6.17371370E-01
  5    5    5      H    1   --   2.45391699E+01  6.14006545E-01 -2.19105275E-01  6.12608312E-01
  6    6    6      H    1   --   2.54543680E+01  5.86086565E-01  9.69254323E-03  5.84568230E-01
  7    7    7      N    7   --   1.13973841E+02  8.50497497E+00 -3.13292508E-01  6.52636493E+00
  8    8    8      N    7   --   9.88932191E+01  8.60075619E+00  9.92231963E-01  6.57588374E+00
  9    9    9      N    7   --   9.94530090E+01  8.58191980E+00 -4.15636444E-02  6.60690478E+00
  10   10   10     N    7   --   9.95107357E+01  8.63478400E+00 -3.92754105E-01  6.61569579E+00
  11   11   11     N    7   --   1.03253794E+02  8.47885438E+00 -4.49846764E-01  6.48419597E+00
  12   12   12     N    7   --   9.71433961E+01  8.57852875E+00  1.36003424E+00  6.60763887E+00
  13   13   13     N    7   --   9.79770396E+01  8.60302623E+00 -2.58754779E-01  6.59356865E+00
  14   14   14     N    7   --   1.09732005E+02  8.65454788E+00  2.44499034E+00  6.50883533E+00
  15   15   15     N    7   --   9.69613347E+01  8.60917900E+00  5.87635935E-02  6.59591638E+00
  16   16   16     N    7   --   1.13180717E+02  8.50837110E+00 -4.93755195E-01  6.52334997E+00
  17   17   17     N    7   --   9.67548390E+01  8.55523755E+00  8.74360804E-01  6.55393967E+00
  18   18   18     N    7   --   9.87898149E+01  8.58873777E+00  1.12890707E+00  6.59490414E+00
  19   19   19     N    7   --   1.00250110E+02  8.59395286E+00 -4.59686340E-01  6.59807128E+00
  20   20   20     N    7   --   1.05207438E+02  8.49162950E+00 -1.98355358E+00  6.51874876E+00
  21   21   21     N    7   --   9.57428517E+01  8.56905393E+00  1.35341382E+00  6.58684866E+00
  22   22   22     N    7   --   9.95566474E+01  8.60201102E+00 -2.20179062E-01  6.61782101E+00
  23   23   23     N    7   --   1.08884168E+02  8.49823437E+00 -1.77039770E-01  6.51676162E+00
  24   24   24     N    7   --   9.81045862E+01  8.62415643E+00  9.21850752E-01  6.60592888E+00
  25   25   25     Mn   25  --   7.58432673E+01  2.63472917E+01 -1.50036020E+00  1.36386137E+01
  26   26   26     Mn   25  --   8.82504865E+01  2.30543865E+01 -2.83987565E-02  1.38025964E+01
  27   27   27     Mn   25  --   9.79505659E+01  2.87686315E+01  1.52928264E+00  1.37732016E+01
  28   28   28     Mn   25  --   7.44273969E+01  2.33734879E+01 -3.13464511E-01  1.36106209E+01
  29   29   29     Mn   25  --   7.49172423E+01  2.27014104E+01 -1.06407819E-01  1.36294328E+01
  30   30   30     Mn   25  --   8.46173303E+01  2.38927751E+01 -5.42790755E-02  1.37607484E+01
  31   31   31     Sn   50  --   2.02414267E+02  4.86919595E+01  9.56622821E-01  1.39154251E+01
  32   32   32     Sn   50  --   1.38542890E+02  4.68183719E+01  3.95547528E-01  1.26753313E+01
  33   33   33     Sn   50  --   1.88536786E+02  4.76820033E+01  7.21637821E-02  1.35464814E+01
  34   34   34     Sn   50  --   1.30461051E+02  4.71208571E+01 -1.04000535E+00  1.27863499E+01
  35   35   35     Sn   50  --   9.43678366E+01  4.65293305E+01  8.22152227E-01  1.20819693E+01
  36   36   36     Sn   50  --   2.17962223E+02  4.80601184E+01 -2.02483957E-01  1.40369257E+01
  37   37   37     Sn   50  --   1.65542292E+02  6.42389449E+01  1.65638250E+00  1.29074644E+01
  38   38   38     Sn   50  --   2.04686257E+02  5.38024311E+01 -6.25405219E+00  1.35675258E+01
  39   39   39     Sn   50  --   1.30612116E+02  4.91715581E+01 -4.28577114E-02  1.28004061E+01
  40   40   40     Sn   50  --   9.59889402E+01  4.59496581E+01  5.10819272E-01  1.20820166E+01
  41   41   41     Sn   50  --   2.15949368E+02  4.88118755E+01 -1.61875560E+00  1.43963622E+01
  42   42   42     Sn   50  --   1.58399973E+02  4.69549713E+01  1.37311591E-02  1.28872199E+01
  43   43   43     Sn   50  --   1.80105518E+02  4.84439525E+01 -1.17973126E+00  1.36709026E+01
  44   44   44     Sn   50  --   9.59990588E+01  4.62839622E+01 -8.08531636E-01  1.20886549E+01
  45   45   45     Sn   50  --   2.08318578E+02  4.84333368E+01 -8.77120216E-01  1.40515423E+01
  46   46   46     Sn   50  --   1.90805091E+02  4.86831844E+01 -4.01718475E+00  1.36075517E+01
  47   47   47     Sn   50  --   1.29800255E+02  4.69502234E+01 -1.15785598E-01  1.27856336E+01
  48   48   48     Sn   50  --   2.17447313E+02  4.89391746E+01 -7.68917293E-01  1.40723784E+01
  49   49   49     Sn   50  --   1.66951420E+02  4.69543469E+01 -1.82816929E-01  1.29088826E+01
  50   50   50     Sn   50  --   2.01875457E+02  4.76778623E+01  6.62050666E+00  1.35110281E+01
  51   51   51     Sn   50  --   1.30237298E+02  4.80915681E+01  1.57081826E+00  1.27959380E+01
  52   52   52     Sn   50  --   1.98817629E+02  4.81840211E+01  2.25704841E+00  1.41150056E+01
  53   53   53     Sn   50  --   1.59078883E+02  4.73049518E+01 -1.57986696E-01  1.28910923E+01
  54   54   54     Sn   50  --   1.83552656E+02  4.79770649E+01  3.14014266E-01  1.37471111E+01
------------------------------------------------------------------------------------------------
  Sum                            6.49758025E+03  1.47380452E+03 -2.35520492E-11  5.22000002E+02
```

critic2 took 17.3 s, reading the grids included, with 16 threads (AMD EPYC).

The error bar is the size of the change in each element's mean. It covers the settings, but neither the functional nor the choice of how to divide space.

| Element | First run (e) | Lighter settings (e) | ± |
| --- | --- | --- | --- |
| Mn | +1.287 | +1.297 | 0.010 |
| Sn | +0.761 | +0.753 | 0.008 |
| H | +0.376 | +0.396 | 0.020 |
| N | -1.569 | -1.568 | 0.001 |

Hirshfeld's rule divides space otherwise. It shares the density at each point among the atoms in proportion to their free, neutral densities, and usually gives smaller charges. Here it was applied to the smooth valence density of the first run.

```
* Integrated atomic properties
# Integrable properties 1 to 4
# Id   cp   ncp   Name  Z   mult     Volume            Pop             Lap          electrons
  1    1    1      H    1   --   4.22817566E+01  9.49389505E-01  9.19021421E-01  9.43397264E-01
  2    2    2      H    1   --   3.50464353E+01  9.64717860E-01  9.51715569E-01  9.58340485E-01
  3    3    3      H    1   --   4.06893605E+01  9.57173288E-01  9.39552923E-01  9.51429021E-01
  4    4    4      H    1   --   4.19610077E+01  9.49585204E-01  9.20505876E-01  9.43587530E-01
  5    5    5      H    1   --   3.59921609E+01  9.64010940E-01  9.52180669E-01  9.58159626E-01
  6    6    6      H    1   --   4.05478666E+01  9.58435979E-01  9.44784992E-01  9.52699793E-01
  7    7    7      N    7   --   6.42847905E+01  7.32148287E+00 -2.30239310E+00  5.33531387E+00
  8    8    8      N    7   --   5.70987729E+01  7.35761878E+00 -1.84607771E+00  5.34857793E+00
  9    9    9      N    7   --   5.62352558E+01  7.35932311E+00 -1.76394246E+00  5.36943056E+00
  10   10   10     N    7   --   5.59679399E+01  7.34892500E+00 -1.79262401E+00  5.36321167E+00
  11   11   11     N    7   --   6.21735351E+01  7.31100144E+00 -2.35365352E+00  5.32072256E+00
  12   12   12     N    7   --   5.53389471E+01  7.40646960E+00 -1.76314561E+00  5.36667343E+00
  13   13   13     N    7   --   5.62011046E+01  7.38998601E+00 -1.86511220E+00  5.34559378E+00
  14   14   14     N    7   --   6.41575256E+01  7.32033167E+00 -2.35383883E+00  5.32736656E+00
  15   15   15     N    7   --   5.58586990E+01  7.34596391E+00 -1.83121673E+00  5.35260446E+00
  16   16   16     N    7   --   6.40789547E+01  7.31924649E+00 -2.30132261E+00  5.33547153E+00
  17   17   17     N    7   --   5.68075598E+01  7.33434786E+00 -1.90457356E+00  5.33763207E+00
  18   18   18     N    7   --   5.64408270E+01  7.36829908E+00 -1.83143226E+00  5.35087432E+00
  19   19   19     N    7   --   5.59650488E+01  7.36403345E+00 -1.70519784E+00  5.37623850E+00
  20   20   20     N    7   --   6.21330593E+01  7.38466354E+00 -2.32363125E+00  5.34197671E+00
  21   21   21     N    7   --   5.55375479E+01  7.39715188E+00 -1.83032203E+00  5.34914497E+00
  22   22   22     N    7   --   5.61527904E+01  7.36245048E+00 -1.77936049E+00  5.36073782E+00
  23   23   23     N    7   --   6.38421994E+01  7.37596317E+00 -2.36568760E+00  5.33157852E+00
  24   24   24     N    7   --   5.56647783E+01  7.40735537E+00 -1.76164195E+00  5.36571276E+00
  25   25   25     Mn   25  --   1.20196139E+02  2.45091659E+01  1.61168085E+00  1.47786184E+01
  26   26   26     Mn   25  --   1.30367618E+02  2.42396841E+01  1.25148439E+00  1.48173830E+01
  27   27   27     Mn   25  --   1.53441379E+02  2.43821505E+01  1.33876077E+00  1.47759850E+01
  28   28   28     Mn   25  --   1.17974580E+02  2.45851731E+01  1.59909538E+00  1.47683819E+01
  29   29   29     Mn   25  --   1.19506415E+02  2.45502487E+01  1.59773824E+00  1.47820836E+01
  30   30   30     Mn   25  --   1.26147749E+02  2.46917287E+01  1.24949611E+00  1.47854017E+01
  31   31   31     Sn   50  --   2.01925055E+02  4.83388201E+01  3.64277709E-02  1.39882989E+01
  32   32   32     Sn   50  --   1.81680740E+02  4.81497584E+01  1.49018089E+00  1.36168541E+01
  33   33   33     Sn   50  --   1.99205623E+02  4.85059915E+01  5.13562878E-01  1.38968759E+01
  34   34   34     Sn   50  --   1.58991646E+02  4.81896948E+01  1.39335439E+00  1.36914555E+01
  35   35   35     Sn   50  --   1.41093573E+02  4.78684014E+01  1.97949046E+00  1.35334086E+01
  36   36   36     Sn   50  --   2.11105559E+02  4.85532127E+01  2.89275662E-02  1.39994302E+01
  37   37   37     Sn   50  --   1.95244097E+02  4.89709883E+01  1.36605262E+00  1.37081191E+01
  38   38   38     Sn   50  --   2.13332876E+02  4.88563545E+01  4.82824964E-01  1.38947880E+01
  39   39   39     Sn   50  --   1.58830768E+02  4.83897788E+01  1.37497808E+00  1.36894699E+01
  40   40   40     Sn   50  --   1.44694208E+02  4.86982672E+01  2.00222411E+00  1.35325317E+01
  41   41   41     Sn   50  --   1.94571186E+02  4.84782381E+01 -1.01239727E-01  1.40976216E+01
  42   42   42     Sn   50  --   1.94108803E+02  4.80529392E+01  1.38457534E+00  1.37085603E+01
  43   43   43     Sn   50  --   1.87097455E+02  4.84260477E+01  4.94589881E-01  1.39014177E+01
  44   44   44     Sn   50  --   1.44192322E+02  4.79975714E+01  1.99802444E+00  1.35351876E+01
  45   45   45     Sn   50  --   2.02627691E+02  4.88129014E+01  2.18523293E-02  1.39993490E+01
  46   46   46     Sn   50  --   2.00090371E+02  4.86729299E+01  4.89961354E-01  1.38980988E+01
  47   47   47     Sn   50  --   1.58594636E+02  4.82227155E+01  1.39203386E+00  1.36904426E+01
  48   48   48     Sn   50  --   2.08903250E+02  4.84770001E+01  1.64152642E-02  1.40108340E+01
  49   49   49     Sn   50  --   1.96300478E+02  4.81035857E+01  1.36863153E+00  1.37134084E+01
  50   50   50     Sn   50  --   2.11787194E+02  4.91383695E+01  5.09617351E-01  1.38941488E+01
  51   51   51     Sn   50  --   1.59051358E+02  4.91370264E+01  1.37549348E+00  1.36966759E+01
  52   52   52     Sn   50  --   1.92553430E+02  1.21060973E+02 -6.89444697E-02  1.40002339E+01
  53   53   53     Sn   50  --   1.94590424E+02  4.82433653E+01  1.37434801E+00  1.37035623E+01
  54   54   54     Sn   50  --   1.88915700E+02  4.85086443E+01  4.75774208E-01  1.39048968E+01
------------------------------------------------------------------------------------------------
  Sum                            6.49758025E+03  1.52102965E+03  1.82637934E-08  5.21999999E+02
```

critic2 took 38.5 s, reading the grids included, with 16 threads (AMD EPYC).

| Element | Valence | Mean N | Hirshfeld charge (e) | Bader charge (e) |
| --- | --- | --- | --- | --- |
| Mn | 15 | 14.785 | +0.215 | +1.287 |
| Sn | 14 | 13.804 | +0.196 | +0.761 |
| H | 1 | 0.951 | +0.049 | +0.376 |
| N | 5 | 5.349 | -0.349 | -1.569 |

The nominal charges are oxidation states that were assumed with the composition, and not calculated, so they need not be this structure's. Against them the mean Bader charges are Mn +1.29 for +2 (64%), Sn +0.76 for +2 (38%), H +0.38 for -1 (the opposite sign) and N -1.57 for -3 (52%).

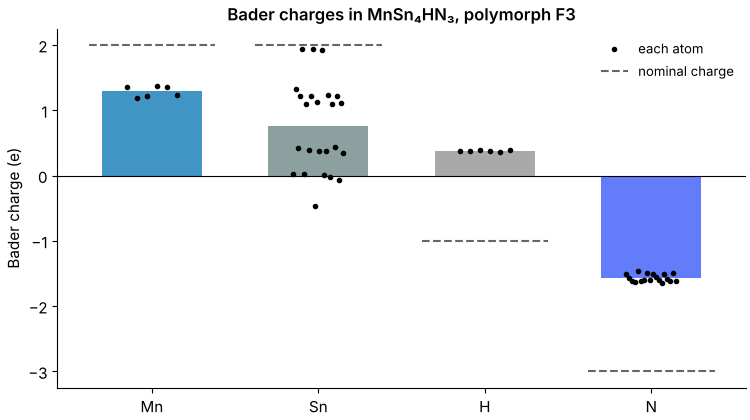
Ordering F3-12 (P1). The Bader charge of each atom (dots) and each element's mean (bars), with the assumed nominal charges (dashed).

Neighbours are pairs with no third atom in the sphere that they span, and within 1.2 times either atom's nearest distance, with each distance scaled by the two covalent radii. A contact with under a fifth of the density of the densest one between the same elements is left out, as is one whose line dips twice. Along each pair's straight line the density of all electrons was interpolated, and its least value found. That lies close to the bond critical point of an unbent bond. It is low where closed shells touch, and higher where electrons are shared. Its place divides the distance into two radii.

| Pair | Distance (Å) | In the cell | Least density (e/Å³) | First radius (Å) | Second radius (Å) |
| --- | --- | --- | --- | --- | --- |
| H5–N14 | 1.027 | 1 | 2.207 | 0.26 | 0.77 |
| H2–N5 | 1.029 | 1 | 2.207 | 0.26 | 0.77 |
| H6–N17 | 1.029 | 1 | 2.195 | 0.26 | 0.77 |
| H3–N8 | 1.030 | 1 | 2.192 | 0.26 | 0.77 |
| H4–N10 | 1.030 | 1 | 2.200 | 0.27 | 0.76 |
| H1–N1 | 1.031 | 1 | 2.198 | 0.27 | 0.76 |
| Sn10–N18 | 2.029 | 1 | 0.800 | 1.03 | 0.99 |
| Sn5–N6 | 2.038 | 1 | 0.786 | 1.04 | 1.00 |
| Sn14–N3 | 2.045 | 1 | 0.775 | 1.04 | 1.00 |
| Sn14–N15 | 2.062 | 1 | 0.753 | 1.05 | 1.01 |
| Sn10–N9 | 2.069 | 1 | 0.740 | 1.06 | 1.01 |
| Sn5–N9 | 2.070 | 1 | 0.738 | 1.06 | 1.01 |
| Sn5–N4 | 2.072 | 1 | 0.731 | 1.06 | 1.02 |
| Sn14–N12 | 2.073 | 1 | 0.735 | 1.06 | 1.02 |
| Sn10–N12 | 2.074 | 1 | 0.731 | 1.06 | 1.02 |
| Sn21–N13 | 2.074 | 1 | 0.732 | 1.06 | 1.02 |
| Sn5–N15 | 2.083 | 1 | 0.718 | 1.06 | 1.02 |
| Sn10–N7 | 2.095 | 1 | 0.699 | 1.07 | 1.03 |
| Sn9–N4 | 2.097 | 1 | 0.697 | 1.07 | 1.03 |
| Sn4–N16 | 2.102 | 1 | 0.695 | 1.07 | 1.03 |
| Sn14–N11 | 2.109 | 1 | 0.680 | 1.08 | 1.03 |
| Sn17–N16 | 2.117 | 1 | 0.674 | 1.08 | 1.04 |
| Sn2–N1 | 2.131 | 1 | 0.662 | 1.09 | 1.04 |
| Sn2–N10 | 2.132 | 1 | 0.660 | 1.09 | 1.04 |
| Sn4–N7 | 2.135 | 1 | 0.646 | 1.09 | 1.05 |
| Sn17–N7 | 2.143 | 1 | 0.636 | 1.09 | 1.05 |
| Sn9–N2 | 2.153 | 1 | 0.632 | 1.10 | 1.05 |
| Sn17–N2 | 2.155 | 1 | 0.630 | 1.08 | 1.08 |
| Sn2–N5 | 2.166 | 1 | 0.615 | 1.08 | 1.08 |
| Sn21–N2 | 2.167 | 1 | 0.614 | 1.11 | 1.06 |
| Sn19–N14 | 2.172 | 1 | 0.612 | 1.09 | 1.09 |
| Sn7–N14 | 2.174 | 1 | 0.610 | 1.09 | 1.09 |
| Sn13–N6 | 2.175 | 1 | 0.593 | 1.11 | 1.07 |
| Sn20–N3 | 2.179 | 1 | 0.585 | 1.11 | 1.07 |
| Sn3–N18 | 2.182 | 1 | 0.583 | 1.11 | 1.07 |
| Sn4–N11 | 2.182 | 1 | 0.592 | 1.09 | 1.09 |
| Sn12–N10 | 2.200 | 1 | 0.569 | 1.10 | 1.10 |
| Sn23–N1 | 2.200 | 1 | 0.570 | 1.10 | 1.10 |
| Sn9–N11 | 2.202 | 1 | 0.568 | 1.10 | 1.10 |
| Sn21–N11 | 2.205 | 1 | 0.563 | 1.10 | 1.10 |
| Sn12–N17 | 2.207 | 1 | 0.566 | 1.10 | 1.10 |
| Sn12–N8 | 2.214 | 1 | 0.558 | 1.11 | 1.11 |
| Sn23–N8 | 2.219 | 1 | 0.553 | 1.11 | 1.11 |
| Sn23–N17 | 2.226 | 1 | 0.545 | 1.11 | 1.11 |
| Sn19–N17 | 2.233 | 1 | 0.538 | 1.12 | 1.12 |
| Sn7–N5 | 2.234 | 1 | 0.536 | 1.12 | 1.12 |
| Sn19–N5 | 2.237 | 1 | 0.531 | 1.12 | 1.12 |
| Sn7–N8 | 2.239 | 1 | 0.532 | 1.12 | 1.12 |
| Sn24–N15 | 2.246 | 1 | 0.513 | 1.12 | 1.12 |
| Sn16–N9 | 2.256 | 1 | 0.501 | 1.13 | 1.13 |
| Sn8–N12 | 2.264 | 1 | 0.491 | 1.13 | 1.13 |
| Mn6–N13 | 2.006 | 1 | 0.648 | 0.98 | 1.02 |
| Mn4–N6 | 2.034 | 1 | 0.600 | 1.00 | 1.04 |
| Mn5–N18 | 2.035 | 1 | 0.599 | 1.00 | 1.04 |
| Mn6–N16 | 2.040 | 1 | 0.604 | 1.00 | 1.04 |
| Mn1–N6 | 2.041 | 1 | 0.594 | 1.00 | 1.04 |
| Mn5–N3 | 2.041 | 1 | 0.594 | 1.00 | 1.04 |
| Mn2–N13 | 2.042 | 1 | 0.596 | 1.00 | 1.04 |
| Mn4–N13 | 2.042 | 1 | 0.587 | 1.00 | 1.04 |
| Mn4–N18 | 2.056 | 1 | 0.571 | 1.01 | 1.05 |
| Mn1–N3 | 2.063 | 1 | 0.563 | 1.01 | 1.05 |
| Mn6–N4 | 2.065 | 1 | 0.568 | 1.01 | 1.05 |
| Mn5–N16 | 2.071 | 1 | 0.548 | 1.01 | 1.06 |
| Mn4–N15 | 2.076 | 1 | 0.546 | 1.02 | 1.06 |
| Mn2–N4 | 2.082 | 1 | 0.543 | 1.02 | 1.06 |
| Mn1–N2 | 2.083 | 1 | 0.535 | 1.02 | 1.06 |
| Mn5–N9 | 2.087 | 1 | 0.532 | 1.02 | 1.06 |
| Mn1–N12 | 2.091 | 1 | 0.530 | 1.02 | 1.07 |
| Mn3–N14 | 2.116 | 1 | 0.509 | 1.04 | 1.08 |
| Mn3–N10 | 2.117 | 1 | 0.508 | 1.02 | 1.10 |
| Mn3–N1 | 2.122 | 1 | 0.502 | 1.02 | 1.10 |
| Mn2–N7 | 2.126 | 1 | 0.495 | 1.04 | 1.08 |
| Mn3–Sn11 | 2.805 | 1 | 0.290 | 1.23 | 1.57 |
| Mn2–Sn11 | 2.860 | 1 | 0.264 | 1.26 | 1.60 |
| Mn6–Sn22 | 2.896 | 1 | 0.221 | 1.30 | 1.59 |
| Sn1–Sn4 | 2.843 | 1 | 0.350 | 1.36 | 1.48 |
| Sn2–Sn22 | 2.854 | 1 | 0.347 | 1.48 | 1.37 |
| Sn15–Sn17 | 2.871 | 1 | 0.340 | 1.38 | 1.49 |
| Sn6–Sn9 | 2.879 | 1 | 0.332 | 1.38 | 1.50 |
| Sn18–Sn21 | 2.908 | 1 | 0.322 | 1.40 | 1.51 |
| Sn11–Sn22 | 3.105 | 1 | 0.216 | 1.55 | 1.55 |
| Sn1–Sn11 | 3.108 | 1 | 0.213 | 1.59 | 1.52 |
| Sn15–Sn18 | 3.148 | 1 | 0.210 | 1.57 | 1.57 |
| Sn13–Sn3 | 3.175 | 1 | 0.200 | 1.59 | 1.59 |
| Sn22–Sn6 | 3.176 | 1 | 0.201 | 1.59 | 1.59 |
| Sn13–Sn16 | 3.184 | 1 | 0.202 | 1.59 | 1.59 |
| Sn24–Sn3 | 3.186 | 1 | 0.199 | 1.59 | 1.59 |
| Sn18–Sn6 | 3.194 | 1 | 0.195 | 1.60 | 1.60 |
| Sn16–Sn24 | 3.205 | 1 | 0.196 | 1.60 | 1.60 |
| Sn13–Sn8 | 3.207 | 1 | 0.195 | 1.60 | 1.60 |
| Sn18–Sn22 | 3.208 | 1 | 0.190 | 1.60 | 1.60 |
| Sn1–Sn15 | 3.221 | 1 | 0.190 | 1.61 | 1.61 |
| Sn1–Sn18 | 3.249 | 1 | 0.178 | 1.62 | 1.62 |
| Sn20–Sn24 | 3.255 | 1 | 0.182 | 1.63 | 1.63 |
| Sn24–Sn8 | 3.265 | 1 | 0.182 | 1.63 | 1.63 |
| Sn11–Sn6 | 3.280 | 1 | 0.163 | 1.64 | 1.64 |
| Sn13–Sn20 | 3.286 | 1 | 0.169 | 1.64 | 1.64 |
| Sn15–Sn6 | 3.292 | 1 | 0.168 | 1.61 | 1.68 |
| Sn11–Sn15 | 3.355 | 1 | 0.144 | 1.64 | 1.71 |
| Sn20–Sn8 | 3.361 | 1 | 0.155 | 1.68 | 1.68 |
| Sn16–Sn3 | 3.366 | 1 | 0.156 | 1.68 | 1.68 |
| Sn13–Sn24 | 3.386 | 1 | 0.150 | 1.69 | 1.69 |
| Sn13–Sn24 | 3.403 | 1 | 0.146 | 1.70 | 1.70 |
| Sn16–Sn3 | 3.423 | 1 | 0.143 | 1.71 | 1.71 |
| Sn20–Sn8 | 3.428 | 1 | 0.141 | 1.71 | 1.71 |
| Sn16–Sn20 | 3.526 | 1 | 0.119 | 1.76 | 1.76 |
| Sn16–Sn8 | 3.541 | 1 | 0.120 | 1.77 | 1.77 |
| Sn3–Sn8 | 3.587 | 1 | 0.111 | 1.79 | 1.79 |

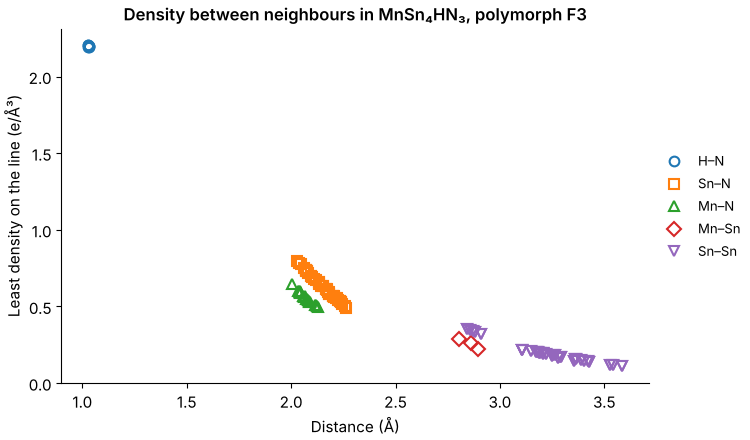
Ordering F3-12 (P1). The least electron density on the straight line between each pair of neighbours, against their distance.

This is the density in e/Å³ along the densest contact of each pair of elements, against the share of the way from the first atom to the second.

| Share | H–N, 1.03 Å | Sn–N, 2.03 Å | Mn–N, 2.01 Å | Mn–Sn, 2.81 Å | Sn–Sn, 2.84 Å |
| --- | --- | --- | --- | --- | --- |
| 0.15 | 2.34 | 33.4 | 21.8 | 12.5 | 19.5 |
| 0.20 | 2.24 | 21.8 | 14 | 4.9 | 7.68 |
| 0.25 | 2.21 | 11.9 | 7.42 | 1.81 | 2.69 |
| 0.30 | 2.23 | 5.67 | 3.62 | 0.755 | 1.08 |
| 0.35 | 2.3 | 2.69 | 1.8 | 0.41 | 0.579 |
| 0.40 | 2.41 | 1.43 | 1.01 | 0.307 | 0.412 |
| 0.45 | 2.56 | 0.948 | 0.71 | 0.29 | 0.357 |
| 0.50 | 2.75 | 0.805 | 0.649 | 0.309 | 0.353 |
| 0.55 | 2.98 | 0.834 | 0.73 | 0.36 | 0.384 |
| 0.60 | 3.24 | 0.981 | 0.93 | 0.46 | 0.463 |
| 0.65 | 3.54 | 1.25 | 1.26 | 0.667 | 0.642 |
| 0.70 | 4.04 | 1.65 | 1.73 | 1.21 | 1.13 |
| 0.75 | 5.42 | 2.19 | 2.37 | 2.88 | 2.69 |
| 0.80 | 10.3 | 2.84 | 3.15 | 8.04 | 7.62 |
| 0.85 | 28.6 | 3.8 | 4.27 | 20.1 | 19.6 |

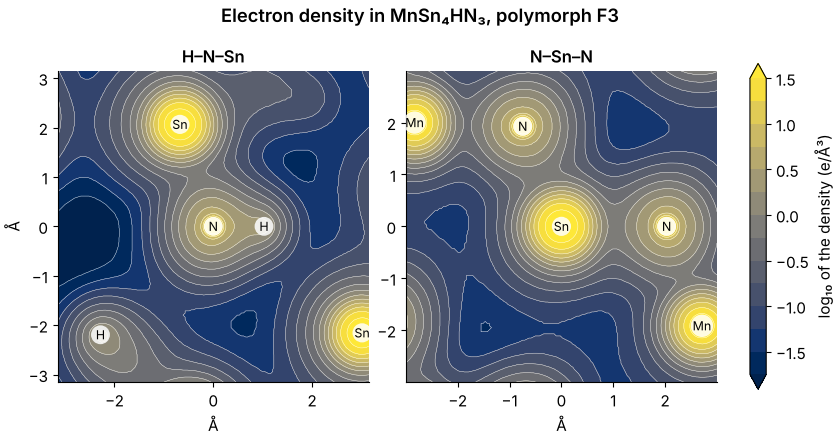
Ordering F3-12 (P1). The density of all electrons in planes through H–N–Sn and N–Sn–N, with contours a quarter of a decade apart. Atoms within 0.35 Å of a plane are labelled.

The electron localisation function, ELF, is near 1 where electrons pair, 0.5 in a uniform gas, and near 0 between closed shells. It was found from the smooth valence orbitals, as the mean of the two spins', on a grid of 42×54×108 points, so it is only qualitative near a nucleus, and means nothing inside the cores. These are its values along the same lines.

| Share | H–N | Sn–N | Mn–N | Mn–Sn | Sn–Sn |
| --- | --- | --- | --- | --- | --- |
| 0.25 | 0.98 | 0.04 | 0.69 | 0.45 | 0.20 |
| 0.30 | 0.97 | 0.11 | 0.57 | 0.21 | 0.31 |
| 0.35 | 0.95 | 0.20 | 0.35 | 0.14 | 0.33 |
| 0.40 | 0.94 | 0.28 | 0.18 | 0.31 | 0.37 |
| 0.45 | 0.91 | 0.34 | 0.16 | 0.53 | 0.53 |
| 0.50 | 0.87 | 0.41 | 0.29 | 0.65 | 0.67 |
| 0.55 | 0.81 | 0.54 | 0.52 | 0.63 | 0.64 |
| 0.60 | 0.73 | 0.69 | 0.73 | 0.54 | 0.53 |
| 0.65 | 0.62 | 0.78 | 0.83 | 0.47 | 0.45 |
| 0.70 | 0.48 | 0.80 | 0.85 | 0.41 | 0.38 |
| 0.75 | 0.34 | 0.75 | 0.82 | 0.26 | 0.25 |

| Pair | Mean ELF where the density is least |
| --- | --- |
| H–N | 0.98 |
| Sn–N | 0.37 |
| Mn–N | 0.24 |
| Mn–Sn | 0.47 |
| Sn–Sn | 0.47 |

Its maxima above 0.6 that lie over 0.45 Å from every nucleus mark bonding pairs, lone pairs, or the closed outer shell of an anion or a cation. One this close to a heavy atom can lie inside its core. In a void with almost no density the function is unreliable. Those over 0.5 Å beyond the nearest atom's covalent radius aren't listed. This is the highest beside each site.

| Nearest site | ELF | Fractional position | Distance (Å) | Next nearest | Its distance (Å) |
| --- | --- | --- | --- | --- | --- |
| N10 | 0.90 | 0.071 0.870 0.065 | 0.65 | H4 | 1.39 |
| N1 | 0.90 | 0.405 0.852 0.065 | 0.65 | H1 | 1.45 |
| N14 | 0.89 | 0.286 0.111 0.056 | 0.64 | H5 | 1.46 |
| N15 | 0.88 | 0.095 0.574 0.481 | 0.63 | Mn4 | 1.45 |
| N7 | 0.88 | 0.167 0.963 0.648 | 0.60 | Mn2 | 1.52 |
| N12 | 0.88 | 0.262 0.241 0.472 | 0.65 | Mn1 | 1.45 |
| N5 | 0.88 | 0.905 0.204 0.074 | 0.63 | H2 | 1.36 |
| N9 | 0.88 | 0.786 0.889 0.481 | 0.60 | Mn5 | 1.50 |
| N8 | 0.88 | 0.095 0.556 0.093 | 0.63 | H3 | 1.39 |
| N17 | 0.88 | 0.595 0.556 0.093 | 0.67 | H6 | 1.42 |
| N4 | 0.87 | 0.929 0.741 0.648 | 0.63 | Mn2 | 1.47 |
| N16 | 0.87 | 0.667 0.019 0.593 | 0.62 | Mn5 | 1.46 |
| N6 | 0.87 | 0.500 0.463 0.481 | 0.62 | Mn1 | 1.42 |
| N18 | 0.87 | 0.429 0.889 0.481 | 0.61 | Mn5 | 1.43 |
| N2 | 0.87 | 0.500 0.333 0.593 | 0.69 | Mn1 | 1.40 |
| N3 | 0.87 | 0.619 0.241 0.472 | 0.64 | Mn1 | 1.45 |
| N11 | 0.86 | 0.095 0.389 0.648 | 0.64 | Sn21 | 1.57 |
| N13 | 0.86 | 0.286 0.722 0.657 | 0.63 | Mn2 | 1.42 |
| Sn19 | 0.72 | 0.667 0.315 0.213 | 1.43 | Sn20 | 2.54 |
| Mn3 | 0.72 | 0.310 0.963 0.019 | 0.46 | N14 | 1.95 |
| Mn1 | 0.72 | 0.452 0.296 0.481 | 0.45 | N12 | 1.90 |
| Mn6 | 0.72 | 0.619 0.759 0.676 | 0.45 | N13 | 1.89 |
| Mn4 | 0.72 | 0.333 0.648 0.491 | 0.45 | N6 | 1.77 |
| Mn2 | 0.72 | 0.095 0.833 0.694 | 0.45 | N4 | 1.96 |
| Mn5 | 0.71 | 0.619 0.944 0.481 | 0.45 | N18 | 1.86 |
| Sn7 | 0.71 | 0.095 0.315 0.213 | 1.43 | Sn8 | 2.49 |
| Sn11 | 0.70 | 0.190 0.833 0.935 | 1.46 | Mn3 | 1.62 |
| Sn2 | 0.69 | 0.690 0.852 0.935 | 1.36 | Sn22 | 1.52 |
| Sn21 | 0.68 | 0.286 0.444 0.769 | 1.41 | Sn18 | 1.63 |
| Sn17 | 0.68 | 0.524 0.204 0.769 | 1.36 | Sn15 | 1.55 |
| Sn4 | 0.68 | 0.024 0.185 0.769 | 1.37 | Sn1 | 1.56 |
| Sn23 | 0.68 | 0.476 0.648 0.222 | 1.39 | Sn13 | 2.54 |
| Sn9 | 0.67 | 0.833 0.500 0.778 | 1.44 | Sn6 | 1.46 |
| Sn12 | 0.67 | 0.976 0.648 0.222 | 1.38 | Sn24 | 2.49 |
| Sn18 | 0.65 | 0.405 0.574 0.954 | 1.51 | H6 | 2.09 |
| Sn6 | 0.63 | 0.881 0.574 0.954 | 1.48 | H6 | 2.07 |
| Sn20 | 0.63 | 0.571 0.056 0.250 | 1.48 | H1 | 2.03 |
| Sn15 | 0.61 | 0.548 0.204 0.944 | 1.42 | H2 | 1.95 |
| Sn22 | 0.60 | 0.714 0.889 0.778 | 1.42 | Mn6 | 1.83 |
| Sn8 | 0.60 | 0.095 0.056 0.250 | 1.45 | H4 | 2.02 |

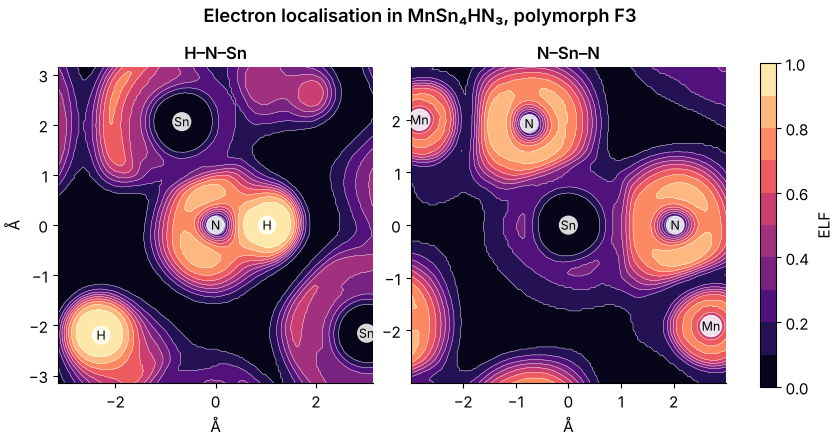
Ordering F3-12 (P1). The electron localisation function of the valence electrons in planes through H–N–Sn and N–Sn–N. Atoms within 0.35 Å of a plane are labelled, and values inside their cores mean nothing. Any specks or ragged edges where the density is low are numerical noise.

VASP averages an electron's electrostatic energy in the smooth density over a small sphere round each nucleus. Between atoms of one element, a lower energy tends to bind the core electrons more tightly. It isn't a core level, which also feels exchange and correlation, and the true shape of the atom's own shells inside its sphere. So calculated core levels can split by more or less. These are VASP's values in eV, with the atoms in order of atomic number.

```
 average (electrostatic) potential at core
       1 -34.2346       2 -34.3054       3 -34.0032       4 -34.2610       5 -33.8519
       6 -33.9871       7-121.5128       8-121.3551       9-120.8334      10-121.1168
      11-121.8028      12-120.7669      13-121.6016      14-121.5833      15-121.3424
      16-121.5270      17-121.8789      18-121.4576      19-120.5715      20-121.1988
      21-121.3500      22-121.0583      23-121.5422      24-120.8062      25 -93.2648
      26 -93.7129      27 -93.7303      28 -93.1941      29 -93.1951      30 -93.8416
      31 -80.8781      32 -81.4433      33 -80.7947      34 -81.3668      35 -81.3019
      36 -80.8706      37 -80.9808      38 -80.9602      39 -81.3743      40 -81.3961
      41 -80.2783      42 -80.9367      43 -80.8014      44 -81.4750      45 -80.8261
      46 -80.9270      47 -81.2754      48 -80.8244      49 -80.9129      50 -80.8141
      51 -81.2056      52 -80.9374      53 -80.9685      54 -80.9084
```

| Site | Energy at the core (eV) | Below the element's mean (eV) | Madelung potential of the Bader charges (V) | Of the nominal charges (V) |
| --- | --- | --- | --- | --- |
| Mn1 | -93.265 | -0.22 | -21.41 | -43.50 |
| Mn2 | -93.713 | +0.22 | -15.57 | -18.13 |
| Mn3 | -93.730 | +0.24 | -12.66 | -32.39 |
| Mn4 | -93.194 | -0.30 | -21.81 | -43.07 |
| Mn5 | -93.195 | -0.29 | -21.45 | -43.52 |
| Mn6 | -93.842 | +0.35 | -16.36 | -21.17 |
| Sn1 | -80.878 | -0.14 | +1.66 | +7.04 |
| Sn2 | -81.443 | +0.42 | -12.74 | -30.63 |
| Sn3 | -80.795 | -0.22 | -2.91 | -13.55 |
| Sn4 | -81.367 | +0.35 | -14.57 | -17.66 |
| Sn5 | -81.302 | +0.28 | -24.89 | -42.73 |
| Sn6 | -80.871 | -0.15 | +1.64 | +8.59 |
| Sn7 | -80.981 | -0.04 | -9.23 | -36.02 |
| Sn8 | -80.960 | -0.06 | -2.23 | -13.99 |
| Sn9 | -81.374 | +0.36 | -14.36 | -16.31 |
| Sn10 | -81.396 | +0.38 | -25.04 | -43.93 |
| Sn11 | -80.278 | -0.74 | +5.08 | +13.24 |
| Sn12 | -80.937 | -0.08 | -9.36 | -34.13 |
| Sn13 | -80.801 | -0.22 | -2.52 | -11.43 |
| Sn14 | -81.475 | +0.46 | -24.89 | -43.79 |
| Sn15 | -80.826 | -0.19 | +1.85 | +6.29 |
| Sn16 | -80.927 | -0.09 | -2.04 | -13.11 |
| Sn17 | -81.275 | +0.26 | -14.79 | -17.27 |
| Sn18 | -80.824 | -0.19 | +1.81 | +7.75 |
| Sn19 | -80.913 | -0.11 | -9.26 | -36.15 |
| Sn20 | -80.814 | -0.20 | -2.99 | -14.52 |
| Sn21 | -81.206 | +0.19 | -14.69 | -16.27 |
| Sn22 | -80.937 | -0.08 | +2.73 | +13.98 |
| Sn23 | -80.969 | -0.05 | -9.27 | -33.98 |
| Sn24 | -80.908 | -0.11 | -1.65 | -10.97 |
| H1 | -34.235 | +0.13 | -9.95 | -25.45 |
| H2 | -34.305 | +0.20 | -11.93 | -21.32 |
| H3 | -34.003 | -0.10 | -13.04 | -23.73 |
| H4 | -34.261 | +0.15 | -9.91 | -25.56 |
| H5 | -33.852 | -0.26 | -12.50 | -21.28 |
| H6 | -33.987 | -0.12 | -13.05 | -23.51 |
| N1 | -121.513 | +0.22 | +18.12 | +5.89 |
| N2 | -121.355 | +0.06 | +12.67 | +22.79 |
| N3 | -120.833 | -0.46 | +13.64 | +17.11 |
| N4 | -121.117 | -0.18 | +14.83 | +25.52 |
| N5 | -121.803 | +0.51 | +16.80 | +3.66 |
| N6 | -120.767 | -0.53 | +13.38 | +17.90 |
| N7 | -121.602 | +0.31 | +13.86 | +22.91 |
| N8 | -121.583 | +0.29 | +16.79 | +3.77 |
| N9 | -121.342 | +0.05 | +14.12 | +16.31 |
| N10 | -121.527 | +0.23 | +18.08 | +5.74 |
| N11 | -121.879 | +0.58 | +13.20 | +21.88 |
| N12 | -121.458 | +0.16 | +13.88 | +15.95 |
| N13 | -120.572 | -0.72 | +14.13 | +26.36 |
| N14 | -121.199 | -0.10 | +17.16 | +4.80 |
| N15 | -121.350 | +0.06 | +13.89 | +16.74 |
| N16 | -121.058 | -0.24 | +13.54 | +23.48 |
| N17 | -121.542 | +0.25 | +16.90 | +3.68 |
| N18 | -120.806 | -0.49 | +13.44 | +17.29 |

The Madelung potentials are Ewald sums over point charges at the other nuclei. A higher one binds electrons more tightly, but it leaves out the atom's own charge and the shapes of its neighbours, so it need not follow small shifts. Their energy, E = ½ Σ qV, is -8.06 eV per atom with the Bader charges and -17.20 with the nominal ones.

### Means over the orderings

The weights are scaled to add to one: 0.730 and 0.270. The spread is the weighted standard deviation.

| Element | Bader charge (e) | Spread between orderings (e) | Volume (Å³) |
| --- | --- | --- | --- |
| Mn | +1.279 | 0.005 | 12.33 |
| Sn | +0.762 | 0.001 | 24.67 |
| H | +0.379 | 0.002 | 4.05 |
| N | -1.569 | 0.000 | 15.11 |

| Pair | Distance (Å) | Least density (e/Å³) | Orderings that have it |
| --- | --- | --- | --- |
| H–N | 1.029 | 2.201 | F3-4 (P1) and F3-12 (P1) |
| Sn–N | 2.151 | 0.634 | F3-4 (P1) and F3-12 (P1) |
| Mn–N | 2.072 | 0.558 | F3-4 (P1) and F3-12 (P1) |
| Mn–Sn | 2.838 | 0.264 | F3-4 (P1) and F3-12 (P1) |
| Sn–Sn | 3.243 | 0.193 | F3-4 (P1) and F3-12 (P1) |

## Thermal expansion and heat capacity of polymorph F3

The phonons here are calculated in the learned interatomic potential that was used for the structure search.

A harmonic crystal doesn't expand. A real one does because its frequencies change with strain, so that straining it can lower the phonons' free energy at the cost of some elastic energy. Two routes are taken. The first expands to first order about the static structure, which gives every direction. The second finds the least of the free energy over several volumes, which also gives the bulk modulus against temperature, but it keeps the static shape of the cell at each volume. Neither includes the change of frequency that the phonons' own amplitudes bring.

Polymorph F3 is an ensemble of orderings. The values are for ordering F3-4 (P1, 54 atoms) and ordering F3-12 (P1, 54 atoms), which stand for 73% and 27% of its weight at 300 K, each for itself and for any uncalculated orderings that are assigned to it. Its values are their averages with those weights, scaled to add up to one, at every temperature, and a spread is their weighted standard deviation. Each is a periodic ordering, so disorder within a crystal isn't included.

### Ordering F3-4

The ordering (P1, 54 atoms) was taken from DFT and relaxed again in the learned potential, since phonons need a structure at rest in the forces that are used. Its volume went from 17.818 to 17.613 Å³ per atom, a change of −1.2%, and the furthest that an atom moved within the cell was 0.212 Å. The conventional cell is then a = 6.729, b = 8.749 and c = 16.815 Å, with α = 98.8°, β = 95.7° and γ = 101.2°.

The force constants come from moving each of the 54 atoms of the primitive cell by ±0.02 Å along three axes, in a supercell of 2430 atoms whose shortest repeat is 36.3 Å. On a mesh of 10×8×4 wave vectors, which avoids Γ, the frequencies reach 100.45 THz and average 12.51 THz. As interpolated, the lowest is imaginary, at 0.52i THz, and the 0.04% of the modes that are imaginary or under 0.1 THz are left out of every sum.

The softest interpolated modes were calculated again in supercells that hold their wave vectors, which are given in the conventional cell's reciprocal axes.

| q | Atoms in the supercell | Lowest mode as interpolated (THz) | Calculated directly (THz) |
| --- | --- | --- | --- |
| (0, 1/2, 0) | 108 | 0.54i | 0.52i |

The mesh's modes are spread as follows, per atom of the crystal. Each mode is divided among the elements by their shares of its kinetic energy.

| Frequency (THz) | All | H | N | Mn | Sn |
| --- | --- | --- | --- | --- | --- |
| 0.00 to 3.35 | 0.9443 | 0.0018 | 0.0351 | 0.0493 | 0.8581 |
| 3.35 to 6.70 | 0.5906 | 0.0015 | 0.0413 | 0.1904 | 0.3574 |
| 6.70 to 10.05 | 0.1676 | 0.0022 | 0.0304 | 0.0651 | 0.0699 |
| 10.05 to 13.39 | 0.2182 | 0.0127 | 0.1856 | 0.0070 | 0.0129 |
| 13.39 to 16.74 | 0.5029 | 0.0094 | 0.4521 | 0.0199 | 0.0214 |
| 16.74 to 20.09 | 0.2087 | 0.0001 | 0.1962 | 0.0015 | 0.0109 |
| 20.09 to 23.44 | 0.0744 | 0.0376 | 0.0357 | 0.0001 | 0.0011 |
| 23.44 to 26.79 | 0.1255 | 0.1122 | 0.0128 | 0.0001 | 0.0004 |
| 26.79 to 30.14 | 0.0185 | 0.0172 | 0.0013 | 0.0000 | 0.0000 |
| 30.14 to 33.49 | 0.0370 | 0.0349 | 0.0021 | 0.0000 | 0.0001 |
| 97.11 to 100.46 | 0.1111 | 0.1038 | 0.0073 | 0.0000 | 0.0000 |

#### Heat capacity and entropy

With x = hν/kT, a mode adds k·x²eˣ/(eˣ − 1)² to the heat capacity, k[x/(eˣ − 1) − ln(1 − e⁻ˣ)] to the entropy, and hν/2 + kT ln(1 − e⁻ˣ) to the free energy. These are averaged over the mesh, and given per atom. The mean square frequency is 503.44 THz², which corresponds to a Debye temperature of (h/k)·√(5⟨ν²⟩/3) = 1390 K.

| T (K) | Free energy (meV) | Energy (meV) | Entropy (k) | Cv (k) | Cv (J/(g K)) |
| --- | --- | --- | --- | --- | --- |
| 0 | 77.58 | 77.58 | 0.0000 | 0.0000 | 0.0000 |
| 30 | 77.41 | 77.97 | 0.2161 | 0.4389 | 0.0573 |
| 40 | 77.16 | 78.44 | 0.3717 | 0.6482 | 0.0847 |
| 50 | 76.77 | 79.08 | 0.5359 | 0.8247 | 0.1077 |
| 75 | 75.18 | 81.22 | 0.9356 | 1.1439 | 0.1494 |
| 100 | 72.76 | 83.93 | 1.2962 | 1.3632 | 0.1781 |
| 125 | 69.62 | 87.07 | 1.6199 | 1.5407 | 0.2013 |
| 150 | 65.80 | 90.56 | 1.9149 | 1.6967 | 0.2216 |
| 200 | 56.39 | 98.45 | 2.4404 | 1.9585 | 0.2558 |
| 250 | 44.87 | 107.35 | 2.9000 | 2.1596 | 0.2821 |
| 300 | 31.48 | 116.99 | 3.3078 | 2.3105 | 0.3018 |
| 350 | 16.43 | 127.20 | 3.6729 | 2.4236 | 0.3166 |
| 400 | −0.12 | 137.84 | 4.0023 | 2.5090 | 0.3278 |
| 450 | −18.02 | 148.79 | 4.3018 | 2.5743 | 0.3363 |
| 500 | −37.15 | 160.00 | 4.5758 | 2.6253 | 0.3430 |
| 600 | −78.73 | 182.96 | 5.0613 | 2.6984 | 0.3525 |
| 700 | −124.20 | 206.44 | 5.4812 | 2.7481 | 0.3590 |
| 800 | −173.05 | 230.28 | 5.8507 | 2.7843 | 0.3637 |
| 900 | −224.92 | 254.40 | 6.1803 | 2.8123 | 0.3674 |
| 1000 | −279.48 | 278.74 | 6.4778 | 2.8348 | 0.3703 |

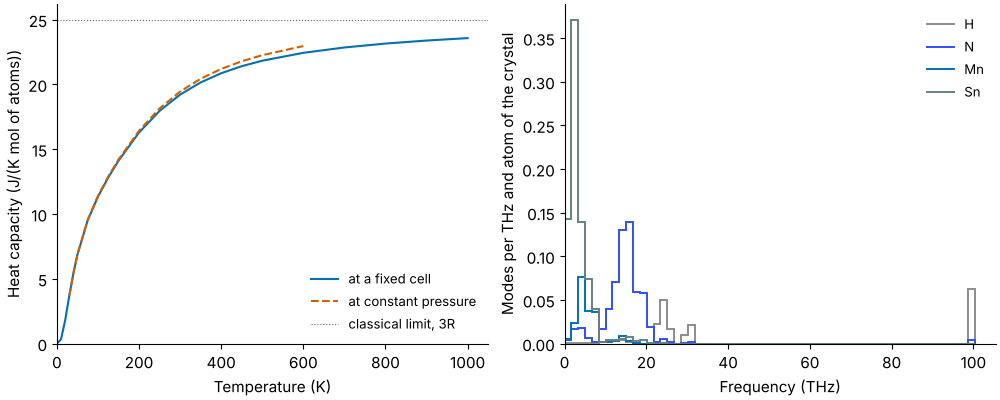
The lattice's heat capacity in ordering F3-4 (left), and the density of the phonons from which it comes, divided among the elements by their shares of each mode's kinetic energy (right). The curve at constant pressure ends before the strain from warming passes 1.7% in the mean or 3% in one direction.

#### Stiffness

The cell was strained by ±0.6% in each of the six Voigt directions, with shears as engineering strains, and its atoms were relaxed each time. x, y and z are the Cartesian axes in which the conventional cell's unit vectors are a = (1.000, 0.003, 0.005), b = (−0.196, 0.981, −0.003), c = (−0.105, −0.174, 0.979). Stresses are in GPa, and positive in tension.

| Strain | xx | yy | zz | yz | xz | xy | Energy (meV/atom) | Largest shift (Å) |
| --- | --- | --- | --- | --- | --- | --- | --- | --- |
| +xx | 0.776 | 0.314 | 0.074 | 0.024 | 0.004 | −0.002 | 0.259 | 0.021 |
| −xx | −0.806 | −0.320 | −0.092 | −0.010 | −0.005 | −0.001 | 0.265 | 0.023 |
| +yy | 0.310 | 0.653 | 0.081 | 0.004 | 0.001 | 0.001 | 0.218 | 0.026 |
| −yy | −0.323 | −0.666 | −0.097 | 0.012 | −0.002 | −0.003 | 0.219 | 0.035 |
| +zz | 0.086 | 0.093 | 0.415 | 0.012 | −0.001 | −0.001 | 0.133 | 0.031 |
| −zz | −0.096 | −0.102 | −0.453 | 0.001 | 0.001 | 0.001 | 0.148 | 0.029 |
| +yz | 0.012 | −0.009 | 0.004 | 0.039 | −0.001 | −0.001 | 0.014 | 0.030 |
| −yz | −0.013 | 0.009 | −0.018 | −0.024 | −0.001 | 0.000 | 0.004 | 0.039 |
| +xz | 0.005 | 0.001 | −0.002 | 0.001 | 0.043 | 0.012 | 0.015 | 0.035 |
| −xz | −0.004 | −0.001 | 0.002 | 0.000 | −0.045 | −0.013 | 0.014 | 0.035 |
| +xy | 0.002 | 0.000 | 0.001 | 0.001 | 0.012 | 0.194 | 0.065 | 0.022 |
| −xy | 0.002 | −0.004 | 0.002 | 0.002 | −0.013 | −0.194 | 0.065 | 0.021 |

Each column of the stiffness is the difference between two such stresses over 0.012. So C₁₁ = (0.776 − (−0.806))/0.012 = 131.9 GPa. Making the matrix symmetric and giving it the relaxed structure's symmetry changes no entry by more than 0.8 GPa.

| C (GPa) | xx | yy | zz | yz | xz | xy |
| --- | --- | --- | --- | --- | --- | --- |
| xx | 131.9 | 52.8 | 14.5 | 2.5 | 0.7 | 0.0 |
| yy | 52.8 | 109.9 | 15.6 | −1.1 | 0.2 | 0.4 |
| zz | 14.5 | 15.6 | 72.3 | 1.4 | −0.2 | −0.1 |
| yz | 2.5 | −1.1 | 1.4 | 5.2 | 0.1 | −0.1 |
| xz | 0.7 | 0.2 | −0.2 | 0.1 | 7.3 | 2.1 |
| xy | 0.0 | 0.4 | −0.1 | −0.1 | 2.1 | 32.4 |

Its least eigenvalue is 5.1 GPa, so it resists every strain. Its inverse is the compliance S, and one over the sum of S's upper left nine entries is the static bulk modulus under even pressure, 46.6 GPa.

#### Grüneisen parameters

The force constants were calculated again in each of the twelve strained cells. A mode with eigenvector e and angular frequency ω then has γᵢ = −⟨e|∂D/∂εᵢ|e⟩/(2ω²) = −∂ln ω/∂εᵢ, where D is the dynamical matrix, and its volume parameter is the mean of γ along x, y and z. The optical modes at Γ are these. Modes within 0.005 THz share their mean. No separate long-range electric term is added to the phonons, so the splitting of longitudinal from transverse optical modes is missing at Γ and rough near it.

| Mode | THz | Mostly | γ xx | γ yy | γ zz | γ volume |
| --- | --- | --- | --- | --- | --- | --- |
| 4 | 0.46 | Sn 81% | 11.23 | 11.30 | 18.37 | 13.63 |
| 5 | 0.58 | Sn 87% | −2.47 | 5.14 | 1.32 | 1.33 |
| 6 | 0.70 | Sn 96% | 1.41 | −2.34 | 0.26 | −0.22 |
| 7 | 0.72 | Sn 93% | −5.51 | 2.61 | 0.49 | −0.80 |
| 8 | 0.82 | Sn 98% | 4.58 | −3.43 | 0.93 | 0.70 |
| 9 | 1.12 | Sn 98% | 8.08 | −1.01 | −2.45 | 1.54 |
| 10 | 1.17 | Sn 97% | 0.00 | 3.14 | 1.66 | 1.60 |
| 11 | 1.25 | Sn 99% | 1.78 | 4.02 | 0.76 | 2.19 |
| 12 | 1.34 | Sn 96% | −0.78 | 2.35 | −0.49 | 0.36 |
| 13 | 1.43 | Sn 93% | 4.08 | 1.69 | −0.03 | 1.91 |
| 14 | 1.45 | Sn 85% | 0.41 | −0.87 | 0.41 | −0.02 |
| 15 | 1.54 | Sn 96% | 2.89 | 1.31 | 0.97 | 1.72 |
| 16 | 1.57 | Sn 93% | 2.07 | 1.14 | 0.61 | 1.27 |
| 17 | 1.61 | Sn 98% | 0.60 | 5.09 | 0.29 | 2.00 |
| 18 | 1.63 | Sn 85% | 2.21 | 0.46 | 3.20 | 1.96 |
| 19 | 1.71 | Sn 96% | −0.90 | 2.43 | 0.41 | 0.65 |
| 20 | 1.78 | Sn 92% | 1.62 | 0.90 | 2.04 | 1.52 |
| 21 | 1.88 | Sn 94% | 3.39 | 2.22 | −0.20 | 1.81 |
| 22 | 1.95 | Sn 88% | 1.15 | 0.68 | 3.14 | 1.66 |
| 23 | 1.99 | Sn 93% | −0.27 | 0.19 | 1.17 | 0.37 |
| 24 | 2.06 | Sn 98% | 3.08 | 3.16 | 0.34 | 2.20 |
| 25 | 2.08 | Sn 83% | 0.16 | 0.41 | 1.12 | 0.56 |
| 26 | 2.13 | Sn 90% | 0.70 | −0.04 | 1.95 | 0.87 |
| 27 | 2.16 | Sn 94% | 0.91 | 2.26 | 0.42 | 1.20 |
| 28 | 2.20 | Sn 86% | 1.42 | 1.17 | 1.45 | 1.35 |
| 29 | 2.23 | Sn 92% | 1.57 | 2.32 | 1.23 | 1.70 |
| 30 | 2.27 | Sn 90% | −0.10 | 0.69 | 0.56 | 0.38 |
| 31 | 2.32 | Sn 94% | 2.47 | 1.42 | 0.50 | 1.46 |
| 32 | 2.34 | Sn 94% | 2.37 | 1.67 | 0.45 | 1.50 |
| 33 | 2.37 | Sn 93% | 1.10 | 1.87 | 1.56 | 1.51 |
| 34 | 2.38 | Sn 84% | −0.34 | 1.20 | 0.78 | 0.55 |
| 35 | 2.43 | Sn 90% | 1.53 | 1.38 | 1.16 | 1.36 |
| 36 | 2.46 | Sn 89% | −0.36 | 0.67 | 0.44 | 0.25 |
| 37 | 2.51 | Sn 91% | 0.16 | 1.14 | 1.14 | 0.82 |
| 38 | 2.55 | Sn 85% | −0.02 | 0.22 | 0.32 | 0.17 |
| 39 | 2.64 | Sn 90% | 0.19 | 0.87 | 0.14 | 0.40 |
| 40 | 2.67 | Sn 92% | 0.89 | 1.16 | 1.20 | 1.08 |
| 41 | 2.71 | Sn 98% | 1.53 | 2.93 | 0.45 | 1.64 |
| 42 | 2.78 | Sn 93% | −0.05 | 0.49 | 0.60 | 0.35 |
| 43 | 2.81 | Sn 89% | 0.37 | 0.46 | 0.26 | 0.36 |
| 44 | 2.82 | Sn 96% | 0.91 | 2.34 | 0.92 | 1.39 |
| 45 | 2.89 | Sn 80% | 0.01 | 0.91 | 0.25 | 0.39 |
| 46 | 2.94 | Sn 87% | 0.54 | 1.54 | 1.09 | 1.06 |
| 47 | 2.97 | Sn 88% | 0.40 | 0.55 | 0.42 | 0.45 |
| 48 | 3.01 | Sn 93% | 0.36 | 0.83 | 0.80 | 0.66 |
| 49 | 3.05 | Sn 93% | 0.30 | 1.14 | 0.28 | 0.57 |
| 50 | 3.09 | Sn 73% | −0.27 | 0.60 | −0.16 | 0.06 |
| 51 | 3.24 | Sn 49% | −0.25 | 0.44 | −0.07 | 0.04 |
| 52 | 3.27 | Sn 87% | 0.62 | 1.68 | 0.82 | 1.04 |
| 53 | 3.30 | Sn 93% | 0.20 | 0.55 | 0.29 | 0.35 |
| 54 | 3.42 | Sn 78% | 0.45 | 0.57 | 0.50 | 0.51 |
| 55 | 3.53 | Sn 59% | −0.74 | −0.12 | −0.15 | −0.33 |
| 56 | 3.59 | Mn 47% | −0.24 | 0.29 | 0.42 | 0.15 |
| 57 | 3.65 | Sn 49% | −0.22 | 0.36 | 0.38 | 0.17 |
| 58 | 3.69 | Sn 72% | −0.42 | 0.34 | 0.08 | 0.00 |
| 59 | 3.77 | Sn 69% | −0.30 | 0.26 | 0.00 | −0.01 |
| 60 | 3.87 | Sn 54% | 0.52 | 0.30 | 0.79 | 0.54 |
| 61 | 3.97 | Sn 58% | −0.17 | 0.20 | −0.11 | −0.02 |
| 62 | 4.04 | Sn 61% | 0.39 | 0.18 | 0.19 | 0.25 |
| 63 | 4.09 | Sn 60% | 0.12 | 0.18 | 0.37 | 0.22 |
| 64 | 4.15 | Sn 62% | 0.21 | 0.07 | 0.36 | 0.21 |
| 65 | 4.16 | Sn 56% | 1.06 | 0.14 | 0.04 | 0.42 |
| 66 | 4.20 | Sn 73% | 0.92 | 0.30 | 0.27 | 0.49 |
| 67 | 4.35 | Sn 63% | 0.49 | 0.36 | 0.49 | 0.45 |
| 68 | 4.47 | Sn 64% | 0.91 | 0.60 | 0.91 | 0.81 |
| 69 | 4.68 | Mn 46% | 0.63 | 0.46 | 0.91 | 0.67 |
| 70 | 4.78 | Mn 61% | 0.38 | 0.31 | 0.11 | 0.27 |
| 71 | 4.84 | Mn 57% | 0.61 | 0.28 | 0.49 | 0.46 |
| 72 | 4.86 | Sn 71% | 0.46 | 0.21 | 0.64 | 0.44 |
| 73 | 5.03 | Sn 63% | 0.75 | 0.69 | 1.00 | 0.81 |
| 74 | 5.23 | Sn 84% | −0.24 | −0.01 | 0.63 | 0.12 |
| 75 | 5.38 | Sn 79% | 0.19 | 0.30 | 0.67 | 0.39 |
| 76 | 5.41 | Sn 84% | 0.15 | 0.15 | 0.68 | 0.33 |
| 77 | 5.54 | Sn 65% | 0.65 | 0.72 | 2.16 | 1.18 |
| 78 | 5.55 | Sn 69% | 0.79 | 0.61 | 1.39 | 0.93 |
| 79 | 5.68 | Sn 41% | −0.26 | 0.04 | 0.22 | 0.00 |
| 80 | 6.13 | Sn 50% | 0.61 | 0.42 | 0.66 | 0.56 |
| 81 | 6.44 | Sn 56% | 0.74 | 0.32 | 0.49 | 0.52 |
| 82 | 6.52 | Sn 60% | 0.73 | 0.39 | 0.45 | 0.52 |
| 83 | 6.78 | Sn 64% | 0.81 | 0.16 | 0.36 | 0.44 |
| 84 | 6.90 | Sn 52% | 0.60 | 0.53 | 0.36 | 0.49 |
| 85 | 7.01 | Sn 58% | 0.40 | 0.47 | 0.39 | 0.42 |
| 86 | 7.13 | Mn 55% | 0.45 | 0.43 | 0.33 | 0.40 |
| 87 | 7.15 | Sn 48% | 1.04 | 0.49 | 0.42 | 0.65 |
| 88 | 7.29 | Sn 50% | 0.33 | 0.81 | 0.42 | 0.52 |
| 89 | 7.46 | Sn 64% | 0.74 | 0.50 | 0.40 | 0.55 |
| 90 | 7.70 | Mn 70% | 0.22 | 0.52 | 0.24 | 0.32 |
| 91 | 9.35 | N 71% | 0.45 | 1.21 | 1.06 | 0.90 |
| 92 | 9.64 | N 71% | 0.40 | 0.97 | 0.52 | 0.63 |
| 93 | 10.76 | N 77% | 0.86 | 0.90 | 0.45 | 0.74 |
| 94 | 10.95 | N 82% | 1.51 | 1.00 | 0.60 | 1.04 |
| 95 | 11.24 | N 81% | 0.87 | 0.87 | 0.39 | 0.71 |
| 96 | 11.40 | N 85% | 1.60 | 0.81 | 0.99 | 1.13 |
| 97 | 11.47 | N 83% | 0.74 | 1.51 | −0.25 | 0.67 |
| 98 | 12.05 | N 84% | 0.83 | 1.43 | −0.48 | 0.59 |
| 99 | 12.59 | N 84% | 1.31 | 0.47 | 0.41 | 0.73 |
| 100 | 12.73 | N 82% | 1.66 | 0.56 | 0.40 | 0.87 |
| 101 | 12.81 | N 90% | 1.02 | 0.71 | 0.26 | 0.66 |
| 102 | 12.95 | N 92% | 0.95 | 0.72 | 0.07 | 0.58 |
| 103 | 13.10 | N 83% | 1.14 | 0.97 | 0.85 | 0.98 |
| 104 | 13.23 | N 89% | 1.00 | 0.99 | 0.40 | 0.80 |
| 105 | 13.43 | N 87% | 0.78 | 1.48 | 0.45 | 0.90 |
| 106 | 13.45 | N 89% | 0.82 | 1.36 | 0.39 | 0.86 |
| 107 | 13.58 | N 91% | 0.70 | 1.04 | 0.23 | 0.66 |
| 108 | 13.98 | N 86% | 1.38 | 0.50 | 0.58 | 0.82 |
| 109 | 14.18 | N 85% | 0.54 | 1.17 | 0.15 | 0.62 |
| 110 | 14.25 | N 89% | 0.78 | 0.36 | 0.10 | 0.41 |
| 111 | 14.31 | N 87% | 1.51 | 0.87 | 0.64 | 1.01 |
| 112 | 14.38 | N 87% | 1.09 | 1.05 | 0.29 | 0.81 |
| 113 | 14.40 | N 90% | 1.05 | 1.07 | 0.20 | 0.78 |
| 114 | 14.52 | N 88% | 1.13 | 0.94 | 0.52 | 0.87 |
| 115 | 14.61 | N 87% | 0.57 | −0.03 | 0.07 | 0.20 |
| 116 | 14.78 | N 88% | 0.98 | 0.63 | 0.29 | 0.63 |
| 117 | 14.82 | N 92% | 0.86 | 1.02 | 0.34 | 0.74 |
| 118 | 15.10 | N 93% | 0.75 | 0.79 | 0.46 | 0.67 |
| 119 | 15.17 | N 93% | 1.39 | 0.62 | 0.37 | 0.79 |
| 120 | 15.32 | N 91% | 0.41 | 0.70 | 0.08 | 0.40 |
| 121 | 15.48 | N 88% | 1.04 | 0.86 | 0.64 | 0.85 |
| 122 | 15.57 | N 88% | 0.93 | 1.12 | 0.67 | 0.90 |
| 123 | 15.59 | N 92% | 1.02 | 1.05 | 0.28 | 0.79 |
| 124 | 15.63 | N 92% | 1.11 | 0.80 | 0.40 | 0.77 |
| 125 | 15.95 | N 92% | 1.21 | 0.79 | 0.36 | 0.79 |
| 126 | 16.03 | N 92% | 0.67 | 1.00 | 0.35 | 0.67 |
| 127 | 16.06 | N 93% | 1.20 | 0.76 | 0.35 | 0.77 |
| 128 | 16.32 | N 94% | 1.30 | 0.67 | 0.30 | 0.76 |
| 129 | 16.42 | N 95% | 1.09 | 0.82 | 0.27 | 0.72 |
| 130 | 16.49 | N 93% | 1.27 | 0.72 | 0.31 | 0.77 |
| 131 | 16.60 | N 91% | 1.11 | 0.75 | 0.40 | 0.75 |
| 132 | 16.80 | N 93% | 1.20 | 0.60 | 0.30 | 0.70 |
| 133 | 17.14 | N 95% | 0.87 | 0.72 | 0.32 | 0.63 |
| 134 | 17.21 | N 94% | 0.81 | 0.75 | 0.02 | 0.53 |
| 135 | 17.31 | N 96% | 1.05 | 0.73 | 0.35 | 0.71 |
| 136 | 17.64 | N 96% | 1.48 | 0.88 | 0.31 | 0.89 |
| 137 | 18.41 | N 94% | 0.68 | 0.60 | 0.53 | 0.60 |
| 138 | 18.52 | N 92% | 1.00 | 0.99 | 0.47 | 0.82 |
| 139 | 18.72 | N 94% | 0.51 | 0.86 | 0.53 | 0.63 |
| 140 | 18.83 | N 92% | 0.54 | 0.51 | 0.34 | 0.46 |
| 141 | 19.18 | N 93% | 0.90 | 0.76 | 0.34 | 0.66 |
| 142 | 19.37 | N 95% | 0.54 | 0.66 | 0.48 | 0.56 |
| 143 | 20.16 | N 97% | 0.79 | 0.66 | 0.33 | 0.59 |
| 144 | 20.30 | N 98% | 1.16 | 0.84 | 0.39 | 0.79 |
| 145 | 22.78 | H 90% | −0.63 | −0.13 | −0.26 | −0.34 |
| 146 | 22.99 | H 92% | 0.07 | −0.09 | −0.21 | −0.08 |
| 147 | 23.33 | H 92% | −0.53 | 0.04 | 0.11 | −0.13 |
| 148 | 23.47 | H 91% | −0.39 | 0.01 | −0.16 | −0.18 |
| 149 | 24.22 | H 91% | −0.28 | 0.11 | −0.22 | −0.13 |
| 150 | 24.28 | H 87% | −0.23 | −0.14 | −0.38 | −0.25 |
| 151 | 24.93 | H 90% | −0.26 | 0.04 | 0.05 | −0.06 |
| 152 | 25.09 | H 87% | 0.15 | 0.13 | −0.52 | −0.08 |
| 153 | 26.08 | H 90% | −0.31 | 0.25 | −0.05 | −0.04 |
| 154 | 28.70 | H 93% | 0.23 | −0.38 | 0.05 | −0.03 |
| 155 | 30.47 | H 95% | 0.25 | 0.17 | 0.01 | 0.15 |
| 156 | 30.99 | H 94% | 0.23 | 0.14 | 0.01 | 0.13 |
| 157 | 99.22 | H 93% | −0.01 | −0.05 | −0.06 | −0.04 |
| 158 | 99.24 | H 93% | 0.01 | −0.03 | −0.07 | −0.03 |
| 159 | 99.46 | H 93% | 0.05 | 0.14 | −0.08 | 0.04 |
| 160 | 99.95 | H 93% | 0.03 | −0.02 | −0.09 | −0.03 |
| 161 | 100.01 | H 93% | 0.05 | −0.02 | −0.08 | −0.01 |
| 162 | 100.45 | H 93% | 0.05 | 0.08 | −0.01 | 0.04 |

Over the whole mesh, with the branches numbered by frequency at each wave vector:

| Branch | Range (THz) | Mean γ | Its standard deviation | Heat capacity at 300 K (k) | Mostly |
| --- | --- | --- | --- | --- | --- |
| 1 | 0.52i to 0.97 | 6.16 | 11.39 | 0.930 | Sn 96% |
| 2 | 0.25 to 1.08 | 2.38 | 1.40 | 0.999 | Sn 93% |
| 3 | 0.41 to 1.20 | 1.77 | 0.86 | 0.998 | Sn 92% |
| 4 | 0.54 to 1.28 | 1.87 | 1.14 | 0.998 | Sn 92% |
| 5 | 0.64 to 1.34 | 1.54 | 0.57 | 0.997 | Sn 94% |
| 6 | 0.73 to 1.41 | 1.54 | 0.49 | 0.997 | Sn 94% |
| 7 | 0.79 to 1.45 | 1.61 | 0.62 | 0.997 | Sn 94% |
| 8 | 0.86 to 1.55 | 1.44 | 0.53 | 0.996 | Sn 93% |
| 9 | 1.07 to 1.57 | 1.42 | 0.51 | 0.996 | Sn 93% |
| 10 | 1.09 to 1.62 | 1.69 | 0.60 | 0.996 | Sn 93% |
| 11 | 1.26 to 1.65 | 1.66 | 0.49 | 0.995 | Sn 93% |
| 12 | 1.31 to 1.71 | 1.51 | 0.58 | 0.995 | Sn 93% |
| 13 | 1.35 to 1.76 | 1.72 | 0.44 | 0.995 | Sn 93% |
| 14 | 1.41 to 1.82 | 1.59 | 0.44 | 0.994 | Sn 92% |
| 15 | 1.46 to 1.87 | 1.38 | 0.44 | 0.994 | Sn 92% |
| 16 | 1.54 to 1.94 | 1.37 | 0.40 | 0.993 | Sn 92% |
| 17 | 1.59 to 1.98 | 1.40 | 0.50 | 0.993 | Sn 91% |
| 18 | 1.61 to 2.05 | 1.34 | 0.49 | 0.993 | Sn 92% |
| 19 | 1.68 to 2.11 | 1.27 | 0.47 | 0.992 | Sn 91% |
| 20 | 1.74 to 2.16 | 1.23 | 0.41 | 0.992 | Sn 91% |
| 21 | 1.82 to 2.18 | 1.18 | 0.40 | 0.992 | Sn 91% |
| 22 | 1.87 to 2.22 | 1.01 | 0.46 | 0.991 | Sn 90% |
| 23 | 1.96 to 2.23 | 0.98 | 0.45 | 0.991 | Sn 91% |
| 24 | 2.00 to 2.28 | 1.07 | 0.38 | 0.991 | Sn 92% |
| 25 | 2.03 to 2.32 | 1.24 | 0.52 | 0.990 | Sn 92% |
| 26 | 2.08 to 2.34 | 1.27 | 0.47 | 0.990 | Sn 91% |
| 27 | 2.12 to 2.37 | 1.26 | 0.39 | 0.989 | Sn 92% |
| 28 | 2.16 to 2.39 | 1.21 | 0.32 | 0.989 | Sn 92% |
| 29 | 2.20 to 2.42 | 1.21 | 0.42 | 0.989 | Sn 92% |
| 30 | 2.23 to 2.44 | 1.12 | 0.34 | 0.988 | Sn 92% |
| 31 | 2.27 to 2.47 | 1.08 | 0.29 | 0.988 | Sn 92% |
| 32 | 2.34 to 2.50 | 1.01 | 0.30 | 0.988 | Sn 92% |
| 33 | 2.36 to 2.53 | 1.04 | 0.27 | 0.987 | Sn 93% |
| 34 | 2.39 to 2.56 | 1.01 | 0.35 | 0.987 | Sn 92% |
| 35 | 2.42 to 2.59 | 0.98 | 0.35 | 0.987 | Sn 93% |
| 36 | 2.46 to 2.64 | 0.88 | 0.43 | 0.986 | Sn 92% |
| 37 | 2.52 to 2.67 | 0.94 | 0.35 | 0.986 | Sn 92% |
| 38 | 2.55 to 2.71 | 0.80 | 0.31 | 0.985 | Sn 91% |
| 39 | 2.63 to 2.76 | 0.91 | 0.30 | 0.985 | Sn 93% |
| 40 | 2.64 to 2.79 | 0.90 | 0.32 | 0.984 | Sn 92% |
| 41 | 2.68 to 2.85 | 0.83 | 0.38 | 0.984 | Sn 92% |
| 42 | 2.71 to 2.93 | 0.68 | 0.36 | 0.983 | Sn 91% |
| 43 | 2.80 to 3.00 | 0.61 | 0.31 | 0.983 | Sn 89% |
| 44 | 2.82 to 3.06 | 0.51 | 0.24 | 0.982 | Sn 87% |
| 45 | 2.87 to 3.11 | 0.53 | 0.21 | 0.981 | Sn 86% |
| 46 | 2.92 to 3.18 | 0.60 | 0.20 | 0.981 | Sn 85% |
| 47 | 2.96 to 3.23 | 0.65 | 0.26 | 0.980 | Sn 85% |
| 48 | 2.99 to 3.29 | 0.63 | 0.19 | 0.979 | Sn 85% |
| 49 | 3.03 to 3.39 | 0.55 | 0.20 | 0.979 | Sn 84% |
| 50 | 3.09 to 3.50 | 0.43 | 0.29 | 0.978 | Sn 81% |
| 51 | 3.11 to 3.57 | 0.48 | 0.24 | 0.977 | Sn 81% |
| 52 | 3.23 to 3.62 | 0.40 | 0.24 | 0.976 | Sn 76% |
| 53 | 3.24 to 3.70 | 0.30 | 0.19 | 0.975 | Sn 72% |
| 54 | 3.36 to 3.76 | 0.26 | 0.23 | 0.973 | Sn 67% |
| 55 | 3.40 to 3.79 | 0.24 | 0.30 | 0.972 | Sn 63% |
| 56 | 3.55 to 3.85 | 0.21 | 0.18 | 0.971 | Sn 59% |
| 57 | 3.63 to 3.87 | 0.24 | 0.19 | 0.971 | Sn 64% |
| 58 | 3.67 to 3.93 | 0.32 | 0.20 | 0.970 | Sn 64% |
| 59 | 3.72 to 3.96 | 0.22 | 0.20 | 0.969 | Sn 59% |
| 60 | 3.81 to 4.01 | 0.25 | 0.18 | 0.968 | Sn 60% |
| 61 | 3.94 to 4.07 | 0.13 | 0.10 | 0.967 | Sn 60% |
| 62 | 4.00 to 4.12 | 0.22 | 0.11 | 0.966 | Sn 59% |
| 63 | 4.04 to 4.21 | 0.23 | 0.10 | 0.965 | Sn 58% |
| 64 | 4.10 to 4.28 | 0.34 | 0.09 | 0.964 | Sn 59% |
| 65 | 4.15 to 4.39 | 0.41 | 0.11 | 0.963 | Sn 63% |
| 66 | 4.18 to 4.52 | 0.38 | 0.14 | 0.961 | Sn 55% |
| 67 | 4.20 to 4.62 | 0.37 | 0.13 | 0.960 | Sn 57% |
| 68 | 4.36 to 4.74 | 0.55 | 0.21 | 0.958 | Sn 54% |
| 69 | 4.53 to 4.84 | 0.58 | 0.14 | 0.955 | Mn 45% |
| 70 | 4.66 to 4.96 | 0.46 | 0.17 | 0.952 | Sn 47% |
| 71 | 4.77 to 5.01 | 0.46 | 0.12 | 0.951 | Sn 52% |
| 72 | 4.83 to 5.06 | 0.41 | 0.11 | 0.949 | Sn 54% |
| 73 | 4.89 to 5.17 | 0.50 | 0.14 | 0.947 | Sn 64% |
| 74 | 5.11 to 5.29 | 0.43 | 0.16 | 0.944 | Sn 70% |
| 75 | 5.19 to 5.37 | 0.38 | 0.12 | 0.943 | Sn 73% |
| 76 | 5.23 to 5.45 | 0.41 | 0.09 | 0.941 | Sn 78% |
| 77 | 5.37 to 5.54 | 0.67 | 0.25 | 0.939 | Sn 73% |
| 78 | 5.45 to 5.56 | 0.84 | 0.17 | 0.937 | Sn 67% |
| 79 | 5.52 to 5.68 | 0.46 | 0.39 | 0.936 | Sn 50% |
| 80 | 5.62 to 6.12 | 0.54 | 0.23 | 0.931 | Sn 53% |
| 81 | 5.96 to 6.47 | 0.46 | 0.05 | 0.921 | Sn 57% |
| 82 | 6.23 to 6.55 | 0.57 | 0.04 | 0.916 | Sn 50% |
| 83 | 6.45 to 6.81 | 0.51 | 0.05 | 0.911 | Sn 52% |
| 84 | 6.60 to 6.95 | 0.54 | 0.04 | 0.908 | Sn 59% |
| 85 | 6.69 to 7.00 | 0.54 | 0.06 | 0.905 | Sn 64% |
| 86 | 6.74 to 7.24 | 0.52 | 0.05 | 0.901 | Sn 55% |
| 87 | 7.04 to 7.29 | 0.56 | 0.04 | 0.898 | Mn 49% |
| 88 | 7.10 to 7.31 | 0.53 | 0.04 | 0.896 | Mn 50% |
| 89 | 7.18 to 7.58 | 0.44 | 0.06 | 0.892 | Sn 57% |
| 90 | 7.47 to 7.70 | 0.37 | 0.03 | 0.886 | Mn 74% |
| 91 | 9.06 to 9.35 | 0.88 | 0.02 | 0.837 | N 74% |
| 92 | 9.57 to 9.75 | 0.70 | 0.03 | 0.823 | N 72% |
| 93 | 10.68 to 10.77 | 0.71 | 0.01 | 0.787 | N 76% |
| 94 | 10.95 to 11.15 | 0.80 | 0.14 | 0.775 | N 82% |
| 95 | 11.21 to 11.40 | 0.74 | 0.05 | 0.767 | N 83% |
| 96 | 11.41 to 11.65 | 0.90 | 0.15 | 0.758 | N 84% |
| 97 | 11.49 to 11.82 | 0.76 | 0.09 | 0.753 | N 84% |
| 98 | 12.01 to 12.15 | 0.72 | 0.11 | 0.739 | N 84% |
| 99 | 12.24 to 12.58 | 0.78 | 0.05 | 0.727 | N 84% |
| 100 | 12.72 to 12.86 | 0.57 | 0.07 | 0.714 | N 90% |
| 101 | 12.82 to 12.96 | 0.63 | 0.06 | 0.709 | N 91% |
| 102 | 12.94 to 13.25 | 0.78 | 0.10 | 0.702 | N 87% |
| 103 | 13.11 to 13.31 | 0.87 | 0.07 | 0.697 | N 87% |
| 104 | 13.24 to 13.43 | 0.82 | 0.04 | 0.693 | N 89% |
| 105 | 13.39 to 13.48 | 0.85 | 0.06 | 0.690 | N 89% |
| 106 | 13.47 to 13.65 | 0.80 | 0.05 | 0.686 | N 89% |
| 107 | 13.60 to 13.98 | 0.79 | 0.06 | 0.676 | N 86% |
| 108 | 13.95 to 14.19 | 0.80 | 0.04 | 0.668 | N 86% |
| 109 | 14.00 to 14.27 | 0.65 | 0.10 | 0.663 | N 86% |
| 110 | 14.26 to 14.37 | 0.53 | 0.15 | 0.657 | N 89% |
| 111 | 14.31 to 14.46 | 0.70 | 0.15 | 0.655 | N 89% |
| 112 | 14.36 to 14.49 | 0.69 | 0.16 | 0.653 | N 88% |
| 113 | 14.41 to 14.61 | 0.76 | 0.11 | 0.651 | N 88% |
| 114 | 14.48 to 14.65 | 0.72 | 0.14 | 0.647 | N 89% |
| 115 | 14.61 to 14.71 | 0.44 | 0.18 | 0.645 | N 87% |
| 116 | 14.67 to 14.82 | 0.83 | 0.08 | 0.641 | N 89% |
| 117 | 14.74 to 14.86 | 0.80 | 0.06 | 0.639 | N 91% |
| 118 | 15.01 to 15.16 | 0.81 | 0.10 | 0.628 | N 92% |
| 119 | 15.11 to 15.32 | 0.71 | 0.14 | 0.625 | N 91% |
| 120 | 15.23 to 15.39 | 0.41 | 0.22 | 0.621 | N 90% |
| 121 | 15.29 to 15.55 | 0.68 | 0.21 | 0.618 | N 90% |
| 122 | 15.44 to 15.62 | 0.78 | 0.06 | 0.611 | N 92% |
| 123 | 15.59 to 15.76 | 0.86 | 0.03 | 0.607 | N 92% |
| 124 | 15.63 to 15.97 | 0.83 | 0.04 | 0.603 | N 90% |
| 125 | 15.95 to 16.08 | 0.77 | 0.03 | 0.595 | N 92% |
| 126 | 16.01 to 16.11 | 0.73 | 0.03 | 0.593 | N 92% |
| 127 | 16.06 to 16.28 | 0.75 | 0.03 | 0.587 | N 93% |
| 128 | 16.27 to 16.41 | 0.79 | 0.04 | 0.583 | N 92% |
| 129 | 16.38 to 16.47 | 0.75 | 0.02 | 0.580 | N 93% |
| 130 | 16.46 to 16.58 | 0.76 | 0.03 | 0.576 | N 93% |
| 131 | 16.56 to 16.82 | 0.74 | 0.03 | 0.571 | N 93% |
| 132 | 16.71 to 16.91 | 0.69 | 0.02 | 0.566 | N 93% |
| 133 | 17.00 to 17.14 | 0.69 | 0.02 | 0.556 | N 95% |
| 134 | 17.19 to 17.23 | 0.58 | 0.10 | 0.551 | N 94% |
| 135 | 17.25 to 17.31 | 0.64 | 0.08 | 0.549 | N 95% |
| 136 | 17.43 to 17.64 | 0.86 | 0.02 | 0.538 | N 95% |
| 137 | 18.40 to 18.49 | 0.61 | 0.00 | 0.508 | N 94% |
| 138 | 18.54 to 18.72 | 0.61 | 0.14 | 0.500 | N 92% |
| 139 | 18.72 to 18.86 | 0.62 | 0.02 | 0.495 | N 94% |
| 140 | 18.80 to 19.03 | 0.61 | 0.10 | 0.490 | N 93% |
| 141 | 19.16 to 19.24 | 0.70 | 0.04 | 0.481 | N 94% |
| 142 | 19.37 to 19.76 | 0.57 | 0.02 | 0.469 | N 95% |
| 143 | 20.07 to 20.18 | 0.63 | 0.04 | 0.450 | N 96% |
| 144 | 20.23 to 20.30 | 0.76 | 0.04 | 0.445 | N 97% |
| 145 | 22.69 to 22.81 | −0.19 | 0.08 | 0.367 | H 91% |
| 146 | 22.98 to 23.46 | −0.18 | 0.06 | 0.354 | H 91% |
| 147 | 23.27 to 23.71 | −0.17 | 0.04 | 0.345 | H 90% |
| 148 | 23.47 to 23.93 | −0.14 | 0.02 | 0.340 | H 90% |
| 149 | 24.01 to 24.21 | −0.19 | 0.02 | 0.328 | H 90% |
| 150 | 24.25 to 24.45 | −0.17 | 0.04 | 0.321 | H 88% |
| 151 | 24.57 to 24.93 | −0.09 | 0.02 | 0.311 | H 90% |
| 152 | 25.08 to 25.25 | −0.09 | 0.01 | 0.301 | H 87% |
| 153 | 26.03 to 26.08 | −0.07 | 0.01 | 0.277 | H 90% |
| 154 | 28.67 to 28.72 | −0.05 | 0.01 | 0.218 | H 93% |
| 155 | 30.47 to 30.57 | 0.14 | 0.01 | 0.184 | H 95% |
| 156 | 30.83 to 30.99 | 0.12 | 0.01 | 0.177 | H 94% |
| 157 | 99.22 to 99.23 | −0.04 | 0.00 | 0.000 | H 93% |
| 158 | 99.24 to 99.24 | −0.03 | 0.00 | 0.000 | H 93% |
| 159 | 99.45 to 99.46 | 0.03 | 0.00 | 0.000 | H 93% |
| 160 | 99.94 to 99.95 | −0.03 | 0.00 | 0.000 | H 93% |
| 161 | 100.00 to 100.01 | −0.02 | 0.00 | 0.000 | H 93% |
| 162 | 100.44 to 100.45 | 0.04 | 0.00 | 0.000 | H 93% |

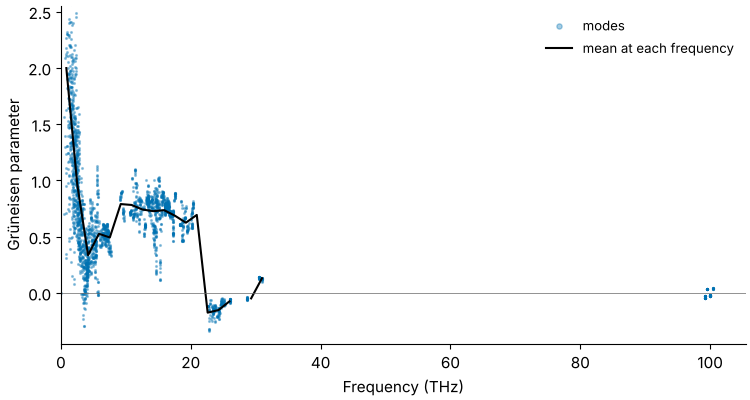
The volume Grüneisen parameters of 2,500 modes of ordering F3-4 picked at random from the mesh, of which 15 lie outside the plot. A positive one softens as the crystal swells. Modes with a negative one hold 3.6% of the heat capacity at 300 K.

#### Expansion to first order

Warming at a fixed cell builds up a thermal pressure, positive in compression, whose slope with temperature is Σ c·γᵢ/V over the modes, where c is a mode's heat capacity. Letting the cell yield turns that into α = S·Σ c·γ/V. At 300 K, Cv = 2.3105 k per atom and V = 17.613 Å³ per atom, so Cv/V = 1.8112 MPa/K.

| Direction | γ, weighted by heat capacity | Thermal pressure's slope (MPa/K) | α (10⁻⁶/K) |
| --- | --- | --- | --- |
| xx | 0.838 | 1.518 | 6.65 |
| yy | 1.074 | 1.946 | 12.18 |
| zz | 0.554 | 1.003 | 11.27 |
| yz | −0.191 | −0.345 | −69.52 |
| xz | 0.048 | 0.087 | 8.57 |
| xy | 0.209 | 0.379 | 10.80 |

The first three add up to a volume coefficient of 30.1×10⁻⁶/K, and the shears are engineering strains. The tensor's principal values are −24.5, 8.1, 46.5×10⁻⁶/K. Zero-point motion alone swells the static cell by 0.47% in volume. The heat capacity at constant pressure adds T·V·α·C·α, which is 0.0283 k per atom at 300 K.

| T (K) | γ = αBV/Cv | α along a (10⁻⁶/K) | along b | along c | α volume | Volume over the static one (%) | Cp (J/(K mol of atoms)) |
| --- | --- | --- | --- | --- | --- | --- | --- |
| 30 | 1.401 | 1.31 | 4.31 | 10.20 | 10.35 | 0.487 | 3.655 |
| 40 | 1.231 | 2.04 | 5.16 | 13.05 | 13.43 | 0.499 | 5.401 |
| 50 | 1.130 | 2.55 | 5.75 | 15.03 | 15.68 | 0.514 | 6.875 |
| 75 | 1.000 | 3.34 | 6.65 | 17.91 | 19.26 | 0.558 | 9.546 |
| 100 | 0.938 | 3.88 | 7.24 | 19.41 | 21.51 | 0.609 | 11.388 |
| 125 | 0.898 | 4.37 | 7.76 | 20.32 | 23.27 | 0.665 | 12.884 |
| 150 | 0.868 | 4.84 | 8.24 | 20.93 | 24.78 | 0.725 | 14.201 |
| 200 | 0.825 | 5.67 | 9.06 | 21.70 | 27.18 | 0.855 | 16.423 |
| 250 | 0.795 | 6.28 | 9.68 | 22.14 | 28.89 | 0.996 | 18.142 |
| 300 | 0.774 | 6.72 | 10.13 | 22.39 | 30.09 | 1.144 | 19.446 |
| 350 | 0.759 | 7.03 | 10.46 | 22.55 | 30.94 | 1.296 | 20.434 |
| 400 | 0.747 | 7.26 | 10.69 | 22.65 | 31.55 | 1.453 | 21.192 |
| 450 | 0.738 | 7.42 | 10.87 | 22.71 | 32.00 | 1.611 | 21.784 |
| 500 | 0.732 | 7.54 | 11.01 | 22.76 | 32.33 | 1.772 | 22.255 |
| 600 | 0.722 | 7.71 | 11.20 | 22.81 | 32.79 | 2.098 | 22.957 |

Under 30 K the mesh is too coarse for the few modes that count. By 700 K the strain from warming has passed 1.7% in the mean or 3% in one direction, and a theory of first order gives no value.

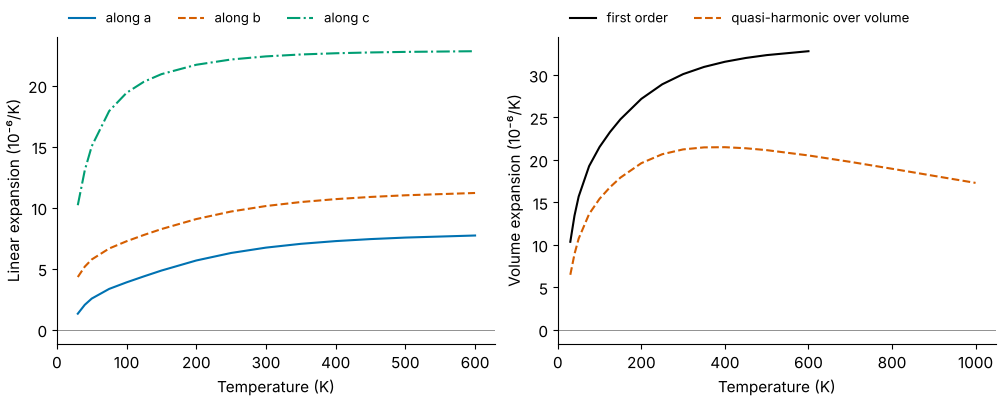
The coefficients of thermal expansion of ordering F3-4, along the conventional cell's axes to first order (left) and of its volume (right). The first-order curves end before the strain from warming passes 1.7% in the mean or 3% in one direction. The quasi-harmonic curve ends where its least free energy leaves the volumes in the fit, or at 1,000 K.

#### The quasi-harmonic approximation over volume

At each of these volumes the cell's shape and the atoms were relaxed in the static potential, and the phonons were calculated again. Energies are in meV per atom, the static one being measured from the static minimum.

| Change (%) | Volume (Å³/atom) | Static energy | Static pressure (GPa) | Lowest mode (THz) | Mean (THz) | Phonons' free energy at 0 K | 300 K | 600 K | 900 K | In the fit |
| --- | --- | --- | --- | --- | --- | --- | --- | --- | --- | --- |
| −3.5 | 16.997 | 3.52 | 1.916 | 0.45i | 12.650 | 78.48 | 33.39 | −75.28 | −219.86 | no |
| −2.0 | 17.261 | 1.10 | 1.032 | 0.48i | 12.588 | 78.09 | 32.59 | −76.73 | −221.99 | yes |
| −1.0 | 17.437 | 0.27 | 0.492 | 0.51i | 12.547 | 77.84 | 32.09 | −77.61 | −223.28 | yes |
| 0.0 | 17.613 | 0.00 | −0.001 | 0.52i | 12.505 | 77.58 | 31.49 | −78.72 | −224.90 | yes |
| 1.0 | 17.789 | 0.24 | −0.435 | 0.53i | 12.472 | 77.37 | 31.09 | −79.42 | −225.91 | yes |
| 2.0 | 17.965 | 0.94 | −0.840 | 0.54i | 12.437 | 77.15 | 30.62 | −80.26 | −227.13 | yes |
| 3.5 | 18.230 | 2.72 | −1.296 | 0.55i | 12.401 | 76.93 | 30.10 | −81.20 | −228.52 | yes |
| 5.0 | 18.494 | 5.20 | −1.693 | 0.57i | 12.366 | 76.71 | 29.64 | −82.04 | −229.76 | yes |
| 7.0 | 18.846 | 9.00 | −1.893 | 0.59i | 12.354 | 76.64 | 29.65 | −81.97 | −229.65 | yes |
| 9.5 | 19.286 | 14.69 | −2.202 | 0.59i | 12.315 | 76.40 | 28.99 | −83.20 | −231.45 | no |

Modes that are imaginary or under 0.1 THz are left out of the sums, and take their entropy with them. So the fit uses the longest run of volumes round the static one in which a real lowest mode keeps a third of its frequency, the share that is left out changes by under 0.05%, the cell relaxed, and the results lie on smooth curves.

The static energy is fitted by a third-order Birch–Murnaghan curve, which gives the calculated pressures within 0.09 GPa, and the phonons' free energy by a parabola, which misses it at 300 K by at most 0.143 meV per atom. Their sum F is least at the equilibrium volume. There B = V·∂²F/∂V², α = (∂s/∂V)/B with s the entropy, and Cp = Cv + T·V·B·α².

| T (K) | Volume (Å³/atom) | B (GPa) | α volume (10⁻⁶/K) | The same to first order | Cp (J/(K mol of atoms)) |
| --- | --- | --- | --- | --- | --- |
| 0 | 17.6838 | 48.2 | 0.0 | 0.0 | 0.000 |
| 50 | 17.6881 | 48.2 | 10.7 | 15.7 | 6.878 |
| 75 | 17.6937 | 48.2 | 13.6 | 19.3 | 9.535 |
| 100 | 17.7000 | 48.3 | 15.4 | 21.5 | 11.364 |
| 125 | 17.7071 | 48.3 | 16.8 | 23.3 | 12.848 |
| 150 | 17.7151 | 48.4 | 17.9 | 24.8 | 14.153 |
| 200 | 17.7317 | 48.5 | 19.6 | 27.2 | 16.347 |
| 250 | 17.7495 | 48.6 | 20.7 | 28.9 | 18.034 |
| 300 | 17.7682 | 48.7 | 21.2 | 30.1 | 19.303 |
| 350 | 17.7872 | 48.8 | 21.5 | 30.9 | 20.255 |
| 400 | 17.8062 | 48.9 | 21.5 | 31.5 | 20.975 |
| 450 | 17.8252 | 49.1 | 21.4 | 32.0 | 21.528 |
| 500 | 17.8443 | 49.3 | 21.1 | 32.3 | 21.959 |
| 600 | 17.8815 | 49.7 | 20.5 | 32.8 | 22.581 |
| 700 | 17.9176 | 50.2 | 19.8 | none | 23.004 |
| 800 | 17.9524 | 50.8 | 18.9 | none | 23.313 |
| 900 | 17.9857 | 51.5 | 18.1 | none | 23.551 |
| 1000 | 18.0174 | 52.2 | 17.3 | none | 23.742 |

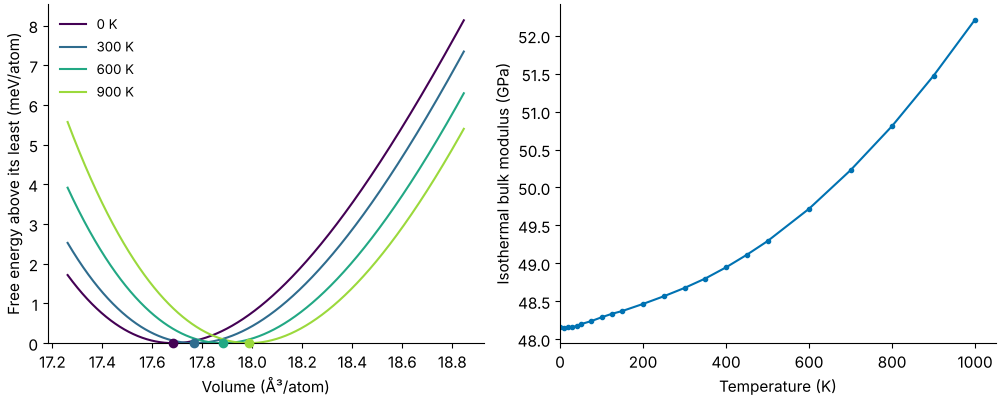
The fitted quasi-harmonic free energy of ordering F3-4 against volume, each curve measured from its own lowest value, with a dot on each minimum that lies inside the range (left). The bulk modulus is the curvature at the minimum (right).

#### Error bars

The first-order calculation was repeated with a supercell of 1026 atoms, a mesh of 8×6×2 and strains of ±1.0%. Its lowest mode is 0.25i THz. At 300 K the two runs give the following.

| Run | α along a (10⁻⁶/K) | along b | along c | α volume | γ = αBV/Cv | Static B (GPa) | Cp (J/(K mol of atoms)) | Entropy (J/(K mol of atoms)) |
| --- | --- | --- | --- | --- | --- | --- | --- | --- |
| Main | 6.72 | 10.13 | 22.39 | 30.09 | 0.77 | 46.58 | 19.45 | 27.50 |
| Repeated | 6.48 | 8.74 | 21.63 | 27.96 | 0.72 | 46.77 | 19.41 | 27.50 |

The fit over volume was repeated without an outer volume.

| Fit | B (GPa) | α volume (10⁻⁶/K) |
| --- | --- | --- |
| All volumes | 48.68 | 21.23 |
| Without the smallest | 50.74 | 21.54 |
| Without the largest | 45.88 | 22.25 |

| Value | Source | Arithmetic | Change |
| --- | --- | --- | --- |
| Volume expansion, first order (10⁻⁶/K) | supercell, mesh and strain | 27.96 − 30.09 | −2.13 |
| Volume expansion, first order (10⁻⁶/K) | the two theories | 21.23 − 30.09 | −8.86 |
| Volume expansion, quasi-harmonic over volume (10⁻⁶/K) | the two theories | 30.09 − 21.23 | 8.86 |
| Volume expansion, quasi-harmonic over volume (10⁻⁶/K) | the fit's range | 22.25 − 21.23 | 1.02 |
| Grüneisen parameter, αBV/Cv | supercell, mesh and strain | 0.72 − 0.77 | −0.05 |
| Grüneisen parameter, αBV/Cv | the two theories | −8.86 × 0.0257, which is BV/Cv in 10⁶ K | −0.23 |
| Cp (J/(K mol of atoms)) | supercell, mesh and strain | 19.41 − 19.45 | −0.04 |
| Cp (J/(K mol of atoms)) | the expansion's bar | 2 × 9.11/79.18 × 0.24, which is Cp − Cv; 79.18 is the sum of the principal expansions without their signs | 0.06 |
| Vibrational entropy (J/(K mol of atoms)) | supercell, mesh and strain | 27.50 − 27.50 | 0.00 |
| Static bulk modulus (GPa) | supercell, mesh and strain | 46.77 − 46.58 | 0.19 |
| Bulk modulus, quasi-harmonic over volume (GPa) | the fit's range | 45.88 − 48.68 | −2.80 |

A value's bar is the root of the sum of the squares of its changes, and at least one in the last place that is printed.

### Ordering F3-12

The ordering (P1, 54 atoms) was taken from DFT and relaxed again in the learned potential, since phonons need a structure at rest in the forces that are used. Its volume went from 17.830 to 17.687 Å³ per atom, a change of −0.8%, and the furthest that an atom moved within the cell was 0.212 Å. The conventional cell is then a = 6.753, b = 8.743 and c = 16.782 Å, with α = 97.7°, β = 95.9° and γ = 101.1°.

The force constants come from moving each of the 54 atoms of the primitive cell by ±0.02 Å along three axes, in a supercell of 2268 atoms whose shortest repeat is 36.1 Å. On a mesh of 10×8×4 wave vectors, which avoids Γ, the frequencies reach 100.50 THz and average 12.50 THz. As interpolated, the lowest is imaginary, at 0.36i THz, and the 0.03% of the modes that are imaginary or under 0.1 THz are left out of every sum.

The softest interpolated modes were calculated again in supercells that hold their wave vectors, which are given in the conventional cell's reciprocal axes.

| q | Atoms in the supercell | Lowest mode as interpolated (THz) | Calculated directly (THz) |
| --- | --- | --- | --- |
| (−1/21, −3/7, −8/21) | 1134 | 0.36i | 0.34i |
| (0, 1/2, 1/2) | 108 | 0.32i | 0.31i |
| (0, 1/2, 1/4) | 216 | 0.33i | 0.31i |

The mesh's modes are spread as follows, per atom of the crystal. Each mode is divided among the elements by their shares of its kinetic energy.

| Frequency (THz) | All | H | N | Mn | Sn |
| --- | --- | --- | --- | --- | --- |
| 0.00 to 3.35 | 0.9613 | 0.0019 | 0.0361 | 0.0574 | 0.8660 |
| 3.35 to 6.70 | 0.5744 | 0.0015 | 0.0406 | 0.1765 | 0.3558 |
| 6.70 to 10.05 | 0.1671 | 0.0022 | 0.0309 | 0.0694 | 0.0646 |
| 10.05 to 13.40 | 0.2316 | 0.0128 | 0.1973 | 0.0077 | 0.0138 |
| 13.40 to 16.75 | 0.4712 | 0.0092 | 0.4233 | 0.0203 | 0.0183 |
| 16.75 to 20.10 | 0.2417 | 0.0001 | 0.2267 | 0.0018 | 0.0130 |
| 20.10 to 23.45 | 0.0625 | 0.0401 | 0.0218 | 0.0001 | 0.0005 |
| 23.45 to 26.80 | 0.1227 | 0.1097 | 0.0125 | 0.0001 | 0.0004 |
| 26.80 to 30.15 | 0.0185 | 0.0172 | 0.0013 | 0.0000 | 0.0000 |
| 30.15 to 33.50 | 0.0370 | 0.0349 | 0.0021 | 0.0000 | 0.0001 |
| 97.16 to 100.51 | 0.1111 | 0.1038 | 0.0073 | 0.0000 | 0.0000 |

#### Heat capacity and entropy

With x = hν/kT, a mode adds k·x²eˣ/(eˣ − 1)² to the heat capacity, k[x/(eˣ − 1) − ln(1 − e⁻ˣ)] to the entropy, and hν/2 + kT ln(1 − e⁻ˣ) to the free energy. These are averaged over the mesh, and given per atom. The mean square frequency is 503.79 THz², which corresponds to a Debye temperature of (h/k)·√(5⟨ν²⟩/3) = 1391 K.

| T (K) | Free energy (meV) | Energy (meV) | Entropy (k) | Cv (k) | Cv (J/(g K)) |
| --- | --- | --- | --- | --- | --- |
| 0 | 77.52 | 77.52 | 0.0000 | 0.0000 | 0.0000 |
| 30 | 77.35 | 77.90 | 0.2119 | 0.4396 | 0.0574 |
| 40 | 77.10 | 78.37 | 0.3682 | 0.6517 | 0.0851 |
| 50 | 76.72 | 79.01 | 0.5334 | 0.8296 | 0.1084 |
| 75 | 75.13 | 81.17 | 0.9351 | 1.1489 | 0.1501 |
| 100 | 72.72 | 83.89 | 1.2970 | 1.3674 | 0.1786 |
| 125 | 69.57 | 87.03 | 1.6216 | 1.5442 | 0.2017 |
| 150 | 65.75 | 90.53 | 1.9172 | 1.6995 | 0.2220 |
| 200 | 56.33 | 98.44 | 2.4434 | 1.9604 | 0.2561 |
| 250 | 44.79 | 107.34 | 2.9034 | 2.1610 | 0.2823 |
| 300 | 31.38 | 116.99 | 3.3114 | 2.3117 | 0.3020 |
| 350 | 16.32 | 127.20 | 3.6766 | 2.4245 | 0.3167 |
| 400 | −0.25 | 137.84 | 4.0062 | 2.5098 | 0.3279 |
| 450 | −18.16 | 148.80 | 4.3057 | 2.5751 | 0.3364 |
| 500 | −37.31 | 160.01 | 4.5798 | 2.6260 | 0.3430 |
| 600 | −78.93 | 182.98 | 5.0655 | 2.6990 | 0.3526 |
| 700 | −124.43 | 206.46 | 5.4855 | 2.7486 | 0.3591 |
| 800 | −173.32 | 230.31 | 5.8550 | 2.7848 | 0.3638 |
| 900 | −225.22 | 254.43 | 6.1847 | 2.8128 | 0.3675 |
| 1000 | −279.82 | 278.77 | 6.4822 | 2.8353 | 0.3704 |

#### Stiffness

The cell was strained by ±0.6% in each of the six Voigt directions, with shears as engineering strains, and its atoms were relaxed each time. x, y and z are the Cartesian axes in which the conventional cell's unit vectors are a = (1.000, 0.006, −0.001), b = (−0.198, 0.980, 0.005), c = (−0.100, −0.162, 0.982). Stresses are in GPa, and positive in tension.

| Strain | xx | yy | zz | yz | xz | xy | Energy (meV/atom) | Largest shift (Å) |
| --- | --- | --- | --- | --- | --- | --- | --- | --- |
| +xx | 0.749 | 0.333 | 0.084 | 0.013 | −0.002 | −0.002 | 0.251 | 0.017 |
| −xx | −0.773 | −0.340 | −0.086 | −0.014 | 0.002 | 0.001 | 0.256 | 0.018 |
| +yy | 0.331 | 0.680 | 0.099 | −0.001 | −0.001 | −0.004 | 0.227 | 0.030 |
| −yy | −0.343 | −0.696 | −0.100 | 0.001 | 0.000 | 0.003 | 0.231 | 0.030 |
| +zz | 0.080 | 0.094 | 0.387 | −0.011 | −0.001 | 0.000 | 0.131 | 0.028 |
| −zz | −0.088 | −0.103 | −0.414 | 0.015 | −0.005 | −0.001 | 0.135 | 0.027 |
| +yz | 0.013 | 0.001 | −0.012 | 0.044 | −0.001 | −0.002 | 0.016 | 0.025 |
| −yz | −0.014 | 0.002 | 0.009 | −0.042 | 0.001 | 0.001 | 0.015 | 0.027 |
| +xz | 0.003 | 0.001 | 0.013 | 0.005 | 0.026 | 0.013 | 0.012 | 0.040 |
| −xz | 0.002 | 0.000 | −0.001 | 0.000 | −0.038 | −0.015 | 0.014 | 0.037 |
| +xy | −0.001 | −0.007 | 0.000 | −0.002 | 0.015 | 0.194 | 0.065 | 0.018 |
| −xy | 0.003 | 0.001 | 0.000 | 0.002 | −0.016 | −0.194 | 0.066 | 0.018 |

Each column of the stiffness is the difference between two such stresses over 0.012. So C₁₁ = (0.749 − (−0.773))/0.012 = 126.8 GPa. Making the matrix symmetric and giving it the relaxed structure's symmetry changes no entry by more than 0.5 GPa.

| C (GPa) | xx | yy | zz | yz | xz | xy |
| --- | --- | --- | --- | --- | --- | --- |
| xx | 126.8 | 56.1 | 14.1 | 2.3 | −0.1 | −0.3 |
| yy | 56.1 | 114.7 | 16.5 | −0.1 | 0.0 | −0.6 |
| zz | 14.1 | 16.5 | 66.8 | −2.0 | 0.8 | 0.0 |
| yz | 2.3 | −0.1 | −2.0 | 7.2 | 0.1 | −0.3 |
| xz | −0.1 | 0.0 | 0.8 | 0.1 | 5.3 | 2.5 |
| xy | −0.3 | −0.6 | 0.0 | −0.3 | 2.5 | 32.4 |

Its least eigenvalue is 5.1 GPa, so it resists every strain. Its inverse is the compliance S, and one over the sum of S's upper left nine entries is the static bulk modulus under even pressure, 45.4 GPa.

#### Grüneisen parameters

The force constants were calculated again in each of the twelve strained cells. A mode with eigenvector e and angular frequency ω then has γᵢ = −⟨e|∂D/∂εᵢ|e⟩/(2ω²) = −∂ln ω/∂εᵢ, where D is the dynamical matrix, and its volume parameter is the mean of γ along x, y and z. The optical modes at Γ are these. Modes within 0.005 THz share their mean. No separate long-range electric term is added to the phonons, so the splitting of longitudinal from transverse optical modes is missing at Γ and rough near it.

| Mode | THz | Mostly | γ xx | γ yy | γ zz | γ volume |
| --- | --- | --- | --- | --- | --- | --- |
| 4 | 0.56 | Sn 80% | 0.92 | −2.70 | 6.03 | 1.42 |
| 5 | 0.60 | Sn 83% | −1.14 | 3.38 | 5.94 | 2.73 |
| 6 | 0.75 | Sn 95% | 0.27 | −1.84 | −1.11 | −0.90 |
| 7 | 0.81 | Sn 98% | 3.88 | −1.58 | −1.68 | 0.21 |
| 8 | 0.85 | Sn 97% | 1.11 | 1.20 | −1.00 | 0.44 |
| 9 | 1.19 | Sn 99% | 1.17 | 3.91 | 0.23 | 1.77 |
| 10 | 1.22 | Sn 97% | 1.05 | 3.36 | 0.88 | 1.76 |
| 11 | 1.29 | Sn 98% | 3.31 | −2.13 | −2.01 | −0.28 |
| 12 | 1.38 | Sn 96% | 0.83 | 3.08 | −1.12 | 0.93 |
| 13 | 1.44 | Sn 93% | 2.62 | 1.78 | −0.48 | 1.30 |
| 14 | 1.51 | Sn 86% | 0.61 | −0.28 | −0.26 | 0.02 |
| 15 | 1.55 | Sn 90% | 1.46 | 1.40 | −0.28 | 0.86 |
| 16 | 1.59 | Sn 85% | 0.64 | 0.21 | 2.05 | 0.97 |
| 17 | 1.63 | Sn 96% | 0.35 | 3.39 | 0.10 | 1.28 |
| 18 | 1.66 | Sn 94% | 0.71 | 3.02 | 0.52 | 1.42 |
| 19 | 1.71 | Sn 93% | 1.56 | 2.12 | 0.87 | 1.52 |
| 20 | 1.78 | Sn 94% | 1.38 | 1.49 | −0.71 | 0.72 |
| 21 | 1.91 | Sn 88% | 0.93 | 1.06 | −0.12 | 0.62 |
| 22 | 1.94 | Sn 91% | 0.64 | 0.57 | 1.44 | 0.88 |
| 23 | 2.04 | Sn 93% | 3.05 | 3.16 | −0.19 | 2.01 |
| 24 | 2.05 | Sn 94% | 1.34 | 2.20 | −0.36 | 1.06 |
| 25 | 2.06 | Sn 86% | 0.74 | 1.07 | 1.57 | 1.13 |
| 26 | 2.13 | Sn 95% | 1.40 | 1.50 | 0.03 | 0.98 |
| 27 | 2.18 | Sn 94% | 0.95 | 0.73 | −0.01 | 0.56 |
| 28 | 2.24 | Sn 93% | 1.98 | 1.15 | −0.50 | 0.88 |
| 29 | 2.25 | Sn 83% | 1.14 | 0.74 | 0.88 | 0.92 |
| 30 | 2.28 | Sn 91% | 0.72 | 1.86 | −0.05 | 0.84 |
| 31 | 2.32 | Sn 90% | 1.78 | 1.16 | −0.18 | 0.92 |
| 32 | 2.35 | Sn 90% | 1.11 | 1.42 | −0.17 | 0.79 |
| 33 | 2.40 | Sn 90% | −0.02 | 1.30 | 0.59 | 0.62 |
| 34 | 2.42 | Sn 86% | 0.18 | 0.31 | −0.01 | 0.16 |
| 35 | 2.45 | Sn 92% | 0.23 | 1.60 | 0.78 | 0.87 |
| 36 | 2.46 | Sn 90% | 0.67 | 1.51 | 0.16 | 0.78 |
| 37 | 2.55 | Sn 90% | −0.03 | 1.11 | 0.57 | 0.55 |
| 38 | 2.58 | Sn 87% | −0.12 | 0.34 | 0.63 | 0.28 |
| 39 | 2.65 | Sn 91% | 0.36 | 0.89 | 0.47 | 0.57 |
| 40 | 2.67 | Sn 93% | 0.41 | 1.04 | 0.30 | 0.58 |
| 41 | 2.68 | Sn 94% | 1.03 | 2.07 | 0.43 | 1.18 |
| 42 | 2.73 | Sn 91% | 0.90 | 2.04 | 0.32 | 1.08 |
| 43 | 2.78 | Sn 87% | 0.27 | 0.31 | −0.13 | 0.15 |
| 44 | 2.81 | Sn 95% | 1.29 | 2.56 | 0.21 | 1.35 |
| 45 | 2.86 | Sn 81% | 0.29 | 1.16 | 0.18 | 0.54 |
| 46 | 2.88 | Sn 87% | 0.88 | 2.01 | 0.53 | 1.14 |
| 47 | 2.94 | Sn 89% | 0.28 | 1.13 | 0.40 | 0.60 |
| 48 | 2.98 | Sn 88% | 0.29 | 1.17 | 0.29 | 0.58 |
| 49 | 3.02 | Sn 74% | −0.10 | 0.53 | 0.22 | 0.22 |
| 50 | 3.07 | Sn 68% | −0.36 | 0.51 | 0.58 | 0.24 |
| 51 | 3.08 | Sn 90% | 0.72 | 1.36 | 0.54 | 0.87 |
| 52 | 3.14 | Sn 81% | 0.58 | 2.23 | 0.25 | 1.02 |
| 53 | 3.26 | Sn 88% | 0.27 | 0.45 | 0.70 | 0.47 |
| 54 | 3.32 | Sn 70% | 0.12 | 0.45 | 0.81 | 0.46 |
| 55 | 3.40 | Sn 65% | −0.69 | 0.01 | −0.03 | −0.23 |
| 56 | 3.46 | Sn 72% | 0.10 | 0.40 | 0.54 | 0.35 |
| 57 | 3.67 | Sn 67% | −0.33 | 0.41 | 0.12 | 0.07 |
| 58 | 3.72 | Sn 66% | 0.16 | 0.13 | 0.16 | 0.15 |
| 59 | 3.79 | Sn 49% | −0.44 | 0.20 | 0.05 | −0.06 |
| 60 | 3.90 | Sn 50% | 0.19 | 0.10 | 0.19 | 0.16 |
| 61 | 4.01 | Sn 68% | 0.13 | 0.33 | 0.24 | 0.23 |
| 62 | 4.04 | Sn 57% | 0.36 | −0.08 | −0.17 | 0.03 |
| 63 | 4.06 | Sn 65% | 0.49 | 0.00 | 0.09 | 0.19 |
| 64 | 4.11 | Mn 48% | −0.06 | −0.04 | −0.09 | −0.06 |
| 65 | 4.13 | Sn 73% | 0.89 | 0.34 | 0.41 | 0.55 |
| 66 | 4.22 | Sn 54% | 0.28 | 0.18 | 0.18 | 0.21 |
| 67 | 4.30 | Sn 54% | 0.16 | 0.02 | 0.11 | 0.10 |
| 68 | 4.39 | Sn 58% | 0.76 | 0.47 | 0.65 | 0.62 |
| 69 | 4.53 | Mn 48% | −0.07 | 0.08 | −0.06 | −0.02 |
| 70 | 4.58 | Mn 49% | 0.57 | 0.37 | 0.88 | 0.61 |
| 71 | 4.74 | Mn 58% | 0.41 | −0.21 | 0.10 | 0.10 |
| 72 | 4.84 | Sn 77% | 0.66 | 0.56 | 1.26 | 0.82 |
| 73 | 4.91 | Sn 76% | 0.46 | 0.49 | 0.74 | 0.56 |
| 74 | 5.18 | Sn 81% | −0.22 | 0.00 | 0.56 | 0.11 |
| 75 | 5.31 | Sn 75% | 0.33 | 0.63 | 1.72 | 0.90 |
| 76 | 5.37 | Sn 73% | 0.24 | 0.34 | 0.55 | 0.38 |
| 77 | 5.44 | Sn 56% | 0.89 | 0.79 | 1.11 | 0.93 |
| 78 | 5.45 | Sn 93% | 0.14 | 0.19 | 0.78 | 0.37 |
| 79 | 5.63 | Sn 40% | −0.35 | 0.01 | 0.05 | −0.10 |
| 80 | 6.05 | Sn 61% | 0.79 | 0.53 | 0.48 | 0.60 |
| 81 | 6.41 | Sn 79% | 0.81 | 0.42 | 0.33 | 0.52 |
| 82 | 6.52 | Sn 58% | 0.55 | 0.01 | 0.37 | 0.31 |
| 83 | 6.73 | Sn 57% | 0.75 | 0.01 | 0.29 | 0.35 |
| 84 | 6.94 | Sn 65% | 0.80 | 0.64 | 0.32 | 0.59 |
| 85 | 7.03 | Sn 66% | 0.61 | 0.49 | 0.36 | 0.49 |
| 86 | 7.14 | Mn 54% | 0.46 | 0.33 | 0.29 | 0.36 |
| 87 | 7.24 | Mn 51% | 0.68 | 0.52 | 0.37 | 0.52 |
| 88 | 7.37 | Mn 59% | 0.36 | 0.58 | 0.34 | 0.43 |
| 89 | 7.52 | Mn 62% | 0.35 | 0.51 | 0.44 | 0.43 |
| 90 | 7.65 | Mn 60% | 0.29 | 0.70 | 0.42 | 0.47 |
| 91 | 9.27 | N 71% | 0.54 | 1.26 | 0.96 | 0.92 |
| 92 | 9.58 | N 71% | 0.40 | 0.99 | 0.45 | 0.62 |
| 93 | 10.72 | N 77% | 0.98 | 0.95 | 0.32 | 0.75 |
| 94 | 10.80 | N 82% | 1.67 | 0.95 | 0.69 | 1.10 |
| 95 | 11.21 | N 81% | 0.86 | 0.90 | 0.35 | 0.71 |
| 96 | 11.43 | N 85% | 1.64 | 0.86 | 0.97 | 1.16 |
| 97 | 11.52 | N 84% | 0.77 | 1.64 | −0.27 | 0.71 |
| 98 | 12.09 | N 83% | 0.91 | 1.39 | −0.40 | 0.63 |
| 99 | 12.48 | N 82% | 1.45 | 0.47 | 0.46 | 0.79 |
| 100 | 12.61 | N 82% | 1.68 | 0.64 | 0.32 | 0.88 |
| 101 | 12.84 | N 90% | 1.21 | 1.15 | 0.18 | 0.85 |
| 102 | 13.03 | N 83% | 1.17 | 1.03 | 0.83 | 1.01 |
| 103 | 13.11 | N 91% | 1.28 | 0.83 | 0.15 | 0.75 |
| 104 | 13.16 | N 91% | 1.41 | 0.89 | 0.06 | 0.79 |
| 105 | 13.34 | N 90% | 1.22 | 0.71 | 0.19 | 0.70 |
| 106 | 13.53 | N 90% | 1.24 | 0.99 | 0.21 | 0.81 |
| 107 | 13.83 | N 88% | 1.15 | 1.15 | 0.31 | 0.87 |
| 108 | 13.96 | N 87% | 1.36 | 0.67 | 0.40 | 0.81 |
| 109 | 13.98 | N 86% | 1.26 | 0.81 | 0.43 | 0.83 |
| 110 | 14.10 | N 86% | 1.06 | 1.08 | 0.36 | 0.83 |
| 111 | 14.18 | N 87% | 1.44 | 0.91 | 0.54 | 0.96 |
| 112 | 14.22 | N 87% | 0.93 | 1.27 | 0.41 | 0.87 |
| 113 | 14.40 | N 88% | 1.14 | 1.11 | 0.43 | 0.89 |
| 114 | 14.45 | N 91% | 0.99 | 1.05 | 0.27 | 0.77 |
| 115 | 14.53 | N 86% | 1.15 | 0.69 | 0.24 | 0.69 |
| 116 | 14.68 | N 90% | 1.02 | 1.07 | 0.25 | 0.78 |
| 117 | 14.78 | N 90% | 1.24 | 0.97 | 0.26 | 0.82 |
| 118 | 14.95 | N 93% | 1.11 | 0.85 | 0.29 | 0.75 |
| 119 | 15.10 | N 90% | 0.99 | 1.05 | 0.35 | 0.80 |
| 120 | 15.18 | N 92% | 0.97 | 0.85 | 0.21 | 0.67 |
| 121 | 15.24 | N 92% | 0.90 | 0.81 | 0.32 | 0.68 |
| 122 | 15.37 | N 88% | 0.96 | 0.98 | 0.53 | 0.82 |
| 123 | 15.40 | N 88% | 0.95 | 0.93 | 0.57 | 0.81 |
| 124 | 15.60 | N 93% | 1.26 | 0.93 | 0.31 | 0.83 |
| 125 | 15.81 | N 93% | 1.16 | 0.90 | 0.28 | 0.78 |
| 126 | 15.95 | N 95% | 1.11 | 0.97 | 0.21 | 0.76 |
| 127 | 16.24 | N 93% | 0.82 | 1.07 | 0.27 | 0.72 |
| 128 | 16.33 | N 93% | 0.97 | 0.93 | 0.26 | 0.72 |
| 129 | 16.48 | N 90% | 0.89 | 0.92 | 0.41 | 0.74 |
| 130 | 16.66 | N 92% | 0.79 | 1.03 | 0.31 | 0.71 |
| 131 | 16.78 | N 95% | 0.81 | 0.90 | 0.32 | 0.68 |
| 132 | 16.85 | N 94% | 1.08 | 0.77 | 0.27 | 0.70 |
| 133 | 16.94 | N 95% | 1.07 | 0.86 | 0.24 | 0.72 |
| 134 | 17.65 | N 96% | 1.49 | 0.83 | 0.30 | 0.88 |
| 135 | 17.79 | N 95% | 0.36 | 0.43 | 0.47 | 0.42 |
| 136 | 18.48 | N 93% | 0.65 | 0.60 | 0.36 | 0.54 |
| 137 | 18.53 | N 92% | 0.54 | 0.56 | 0.33 | 0.48 |
| 138 | 18.68 | N 94% | 0.68 | 0.64 | 0.36 | 0.56 |
| 139 | 18.85 | N 93% | 0.72 | 0.72 | 0.40 | 0.61 |
| 140 | 18.90 | N 93% | 0.56 | 0.61 | 0.32 | 0.50 |
| 141 | 19.08 | N 93% | 0.56 | 0.75 | 0.38 | 0.56 |
| 142 | 19.42 | N 95% | 0.53 | 0.63 | 0.37 | 0.51 |
| 143 | 19.99 | N 97% | 0.68 | 0.76 | 0.36 | 0.60 |
| 144 | 20.18 | N 97% | 0.72 | 0.77 | 0.33 | 0.60 |
| 145 | 22.70 | H 90% | −0.63 | −0.14 | −0.27 | −0.35 |
| 146 | 22.93 | H 92% | 0.04 | −0.11 | −0.12 | −0.07 |
| 147 | 23.26 | H 93% | −0.66 | 0.03 | 0.20 | −0.15 |
| 148 | 23.57 | H 90% | −0.29 | −0.07 | −0.23 | −0.20 |
| 149 | 24.21 | H 87% | −0.23 | −0.13 | −0.39 | −0.25 |
| 150 | 24.33 | H 91% | −0.34 | 0.09 | −0.12 | −0.12 |
| 151 | 24.86 | H 90% | −0.26 | 0.00 | 0.03 | −0.07 |
| 152 | 25.11 | H 87% | 0.11 | 0.05 | −0.52 | −0.12 |
| 153 | 26.19 | H 90% | −0.33 | 0.22 | −0.07 | −0.06 |
| 154 | 28.52 | H 93% | 0.16 | −0.33 | −0.01 | −0.06 |
| 155 | 30.24 | H 95% | 0.20 | 0.12 | −0.10 | 0.07 |
| 156 | 30.75 | H 94% | 0.18 | 0.08 | −0.10 | 0.06 |
| 157 | 99.42 | H 93% | 0.03 | −0.01 | −0.04 | −0.01 |
| 158 | 99.45 | H 93% | 0.02 | −0.02 | −0.04 | −0.01 |
| 159 | 99.56 | H 93% | 0.05 | 0.12 | −0.09 | 0.02 |
| 160 | 99.90 | H 93% | 0.04 | −0.02 | −0.10 | −0.03 |
| 161 | 99.97 | H 93% | 0.02 | −0.02 | −0.09 | −0.03 |
| 162 | 100.50 | H 93% | 0.05 | 0.07 | −0.03 | 0.03 |

Over the whole mesh, with the branches numbered by frequency at each wave vector:

| Branch | Range (THz) | Mean γ | Its standard deviation | Heat capacity at 300 K (k) | Mostly |
| --- | --- | --- | --- | --- | --- |
| 1 | 0.36i to 1.00 | 2.86 | 3.43 | 0.949 | Sn 95% |
| 2 | 0.25 to 1.08 | 1.72 | 1.00 | 0.998 | Sn 92% |
| 3 | 0.42 to 1.21 | 1.20 | 0.74 | 0.998 | Sn 92% |
| 4 | 0.60 to 1.28 | 1.21 | 0.76 | 0.998 | Sn 92% |
| 5 | 0.70 to 1.34 | 1.10 | 0.68 | 0.997 | Sn 93% |
| 6 | 0.77 to 1.41 | 1.11 | 0.62 | 0.997 | Sn 93% |
| 7 | 0.83 to 1.45 | 1.20 | 0.55 | 0.996 | Sn 94% |
| 8 | 0.91 to 1.56 | 0.89 | 0.42 | 0.996 | Sn 92% |
| 9 | 1.10 to 1.57 | 1.15 | 0.46 | 0.996 | Sn 93% |
| 10 | 1.23 to 1.62 | 1.21 | 0.56 | 0.996 | Sn 93% |
| 11 | 1.28 to 1.66 | 1.10 | 0.43 | 0.995 | Sn 93% |
| 12 | 1.33 to 1.71 | 1.18 | 0.50 | 0.995 | Sn 93% |
| 13 | 1.40 to 1.76 | 1.06 | 0.40 | 0.994 | Sn 92% |
| 14 | 1.42 to 1.81 | 1.09 | 0.38 | 0.994 | Sn 92% |
| 15 | 1.52 to 1.86 | 1.00 | 0.33 | 0.994 | Sn 92% |
| 16 | 1.57 to 1.94 | 1.05 | 0.49 | 0.993 | Sn 91% |
| 17 | 1.62 to 2.01 | 1.09 | 0.44 | 0.993 | Sn 91% |
| 18 | 1.66 to 2.05 | 1.14 | 0.37 | 0.993 | Sn 92% |
| 19 | 1.68 to 2.13 | 1.12 | 0.36 | 0.992 | Sn 92% |
| 20 | 1.76 to 2.16 | 1.02 | 0.43 | 0.992 | Sn 91% |
| 21 | 1.85 to 2.19 | 0.95 | 0.40 | 0.992 | Sn 90% |
| 22 | 1.90 to 2.23 | 0.90 | 0.38 | 0.991 | Sn 90% |
| 23 | 1.95 to 2.26 | 0.90 | 0.37 | 0.991 | Sn 91% |
| 24 | 1.99 to 2.31 | 1.02 | 0.44 | 0.990 | Sn 92% |
| 25 | 2.04 to 2.34 | 0.88 | 0.31 | 0.990 | Sn 92% |
| 26 | 2.10 to 2.35 | 0.82 | 0.31 | 0.990 | Sn 92% |
| 27 | 2.15 to 2.37 | 0.79 | 0.31 | 0.989 | Sn 91% |
| 28 | 2.19 to 2.40 | 0.92 | 0.33 | 0.989 | Sn 93% |
| 29 | 2.22 to 2.44 | 0.90 | 0.27 | 0.988 | Sn 92% |
| 30 | 2.25 to 2.46 | 0.94 | 0.25 | 0.988 | Sn 92% |
| 31 | 2.32 to 2.49 | 0.93 | 0.30 | 0.988 | Sn 92% |
| 32 | 2.35 to 2.51 | 0.90 | 0.31 | 0.987 | Sn 92% |
| 33 | 2.40 to 2.54 | 0.85 | 0.30 | 0.987 | Sn 92% |
| 34 | 2.43 to 2.57 | 0.71 | 0.29 | 0.987 | Sn 91% |
| 35 | 2.44 to 2.60 | 0.71 | 0.27 | 0.986 | Sn 91% |
| 36 | 2.48 to 2.66 | 0.74 | 0.30 | 0.986 | Sn 91% |
| 37 | 2.54 to 2.68 | 0.80 | 0.25 | 0.986 | Sn 91% |
| 38 | 2.58 to 2.72 | 0.75 | 0.23 | 0.985 | Sn 91% |
| 39 | 2.61 to 2.76 | 0.71 | 0.22 | 0.985 | Sn 91% |
| 40 | 2.63 to 2.78 | 0.77 | 0.26 | 0.985 | Sn 91% |
| 41 | 2.66 to 2.81 | 0.81 | 0.28 | 0.984 | Sn 90% |
| 42 | 2.68 to 2.88 | 0.84 | 0.31 | 0.984 | Sn 89% |
| 43 | 2.76 to 2.93 | 0.74 | 0.27 | 0.983 | Sn 88% |
| 44 | 2.80 to 2.98 | 0.74 | 0.19 | 0.983 | Sn 87% |
| 45 | 2.83 to 3.03 | 0.74 | 0.23 | 0.982 | Sn 85% |
| 46 | 2.86 to 3.07 | 0.75 | 0.24 | 0.982 | Sn 85% |
| 47 | 2.94 to 3.12 | 0.84 | 0.31 | 0.981 | Sn 85% |
| 48 | 2.96 to 3.20 | 0.80 | 0.28 | 0.980 | Sn 85% |
| 49 | 2.99 to 3.43 | 0.60 | 0.29 | 0.979 | Sn 81% |
| 50 | 3.04 to 3.45 | 0.61 | 0.29 | 0.979 | Sn 80% |
| 51 | 3.08 to 3.49 | 0.36 | 0.25 | 0.978 | Sn 74% |
| 52 | 3.12 to 3.51 | 0.22 | 0.24 | 0.977 | Sn 72% |
| 53 | 3.17 to 3.60 | 0.31 | 0.20 | 0.976 | Sn 75% |
| 54 | 3.26 to 3.63 | 0.30 | 0.18 | 0.975 | Sn 71% |
| 55 | 3.35 to 3.70 | 0.21 | 0.27 | 0.974 | Sn 71% |
| 56 | 3.42 to 3.76 | 0.20 | 0.18 | 0.973 | Sn 69% |
| 57 | 3.56 to 3.81 | 0.25 | 0.16 | 0.971 | Sn 70% |
| 58 | 3.64 to 3.85 | 0.22 | 0.18 | 0.970 | Sn 65% |
| 59 | 3.71 to 3.91 | 0.18 | 0.22 | 0.969 | Sn 61% |
| 60 | 3.81 to 3.99 | 0.15 | 0.12 | 0.968 | Sn 54% |
| 61 | 3.89 to 4.03 | 0.19 | 0.14 | 0.967 | Sn 60% |
| 62 | 3.97 to 4.10 | 0.19 | 0.10 | 0.966 | Sn 60% |
| 63 | 4.03 to 4.16 | 0.20 | 0.10 | 0.965 | Sn 63% |
| 64 | 4.06 to 4.23 | 0.24 | 0.16 | 0.964 | Sn 65% |
| 65 | 4.10 to 4.35 | 0.23 | 0.17 | 0.963 | Sn 61% |
| 66 | 4.14 to 4.41 | 0.20 | 0.16 | 0.962 | Sn 56% |
| 67 | 4.21 to 4.56 | 0.25 | 0.17 | 0.961 | Sn 53% |
| 68 | 4.34 to 4.63 | 0.38 | 0.18 | 0.959 | Sn 47% |
| 69 | 4.44 to 4.79 | 0.33 | 0.19 | 0.957 | Mn 45% |
| 70 | 4.54 to 4.87 | 0.40 | 0.17 | 0.954 | Sn 48% |
| 71 | 4.64 to 4.98 | 0.36 | 0.17 | 0.952 | Sn 53% |
| 72 | 4.77 to 5.03 | 0.43 | 0.17 | 0.950 | Sn 58% |
| 73 | 4.85 to 5.12 | 0.42 | 0.15 | 0.949 | Sn 65% |
| 74 | 5.06 to 5.24 | 0.41 | 0.18 | 0.945 | Sn 72% |
| 75 | 5.14 to 5.31 | 0.55 | 0.24 | 0.944 | Sn 74% |
| 76 | 5.23 to 5.36 | 0.56 | 0.14 | 0.942 | Sn 71% |
| 77 | 5.30 to 5.45 | 0.57 | 0.22 | 0.940 | Sn 68% |
| 78 | 5.41 to 5.50 | 0.56 | 0.26 | 0.939 | Sn 63% |
| 79 | 5.44 to 5.63 | 0.29 | 0.29 | 0.937 | Sn 53% |
| 80 | 5.54 to 6.05 | 0.37 | 0.22 | 0.931 | Sn 57% |
| 81 | 5.95 to 6.40 | 0.46 | 0.04 | 0.921 | Sn 71% |
| 82 | 6.25 to 6.58 | 0.47 | 0.07 | 0.917 | Sn 67% |
| 83 | 6.39 to 6.82 | 0.48 | 0.08 | 0.911 | Sn 55% |
| 84 | 6.64 to 6.97 | 0.57 | 0.05 | 0.907 | Sn 64% |
| 85 | 6.74 to 7.10 | 0.48 | 0.10 | 0.904 | Sn 52% |
| 86 | 6.81 to 7.22 | 0.40 | 0.07 | 0.901 | Mn 50% |
| 87 | 7.00 to 7.28 | 0.48 | 0.04 | 0.898 | Sn 50% |
| 88 | 7.10 to 7.42 | 0.36 | 0.03 | 0.895 | Mn 54% |
| 89 | 7.20 to 7.58 | 0.41 | 0.05 | 0.891 | Mn 54% |
| 90 | 7.45 to 7.69 | 0.55 | 0.04 | 0.886 | Mn 67% |
| 91 | 8.99 to 9.26 | 0.86 | 0.03 | 0.840 | N 74% |
| 92 | 9.49 to 9.66 | 0.69 | 0.03 | 0.826 | N 72% |
| 93 | 10.66 to 10.74 | 0.71 | 0.03 | 0.788 | N 76% |
| 94 | 10.81 to 11.12 | 0.86 | 0.15 | 0.778 | N 82% |
| 95 | 11.17 to 11.38 | 0.76 | 0.09 | 0.767 | N 83% |
| 96 | 11.43 to 11.66 | 0.94 | 0.12 | 0.758 | N 84% |
| 97 | 11.53 to 11.78 | 0.75 | 0.04 | 0.754 | N 84% |
| 98 | 12.00 to 12.12 | 0.75 | 0.09 | 0.740 | N 84% |
| 99 | 12.22 to 12.52 | 0.77 | 0.05 | 0.729 | N 84% |
| 100 | 12.64 to 12.89 | 0.84 | 0.02 | 0.713 | N 87% |
| 101 | 12.85 to 13.12 | 0.80 | 0.05 | 0.707 | N 88% |
| 102 | 13.03 to 13.19 | 0.81 | 0.08 | 0.702 | N 89% |
| 103 | 13.10 to 13.25 | 0.81 | 0.04 | 0.699 | N 90% |
| 104 | 13.17 to 13.38 | 0.78 | 0.03 | 0.696 | N 90% |
| 105 | 13.34 to 13.54 | 0.79 | 0.07 | 0.691 | N 88% |
| 106 | 13.54 to 13.88 | 0.81 | 0.06 | 0.679 | N 88% |
| 107 | 13.74 to 13.98 | 0.82 | 0.06 | 0.673 | N 87% |
| 108 | 13.95 to 14.04 | 0.82 | 0.03 | 0.669 | N 87% |
| 109 | 13.99 to 14.14 | 0.82 | 0.05 | 0.667 | N 87% |
| 110 | 14.10 to 14.18 | 0.81 | 0.06 | 0.664 | N 87% |
| 111 | 14.17 to 14.28 | 0.86 | 0.09 | 0.661 | N 87% |
| 112 | 14.22 to 14.34 | 0.82 | 0.05 | 0.658 | N 89% |
| 113 | 14.31 to 14.51 | 0.84 | 0.06 | 0.655 | N 88% |
| 114 | 14.39 to 14.56 | 0.82 | 0.04 | 0.652 | N 90% |
| 115 | 14.50 to 14.68 | 0.86 | 0.06 | 0.647 | N 88% |
| 116 | 14.66 to 14.74 | 0.81 | 0.04 | 0.643 | N 90% |
| 117 | 14.72 to 14.85 | 0.81 | 0.02 | 0.641 | N 91% |
| 118 | 14.85 to 14.99 | 0.81 | 0.06 | 0.634 | N 90% |
| 119 | 14.99 to 15.11 | 0.78 | 0.04 | 0.631 | N 90% |
| 120 | 15.09 to 15.18 | 0.72 | 0.02 | 0.628 | N 91% |
| 121 | 15.13 to 15.37 | 0.77 | 0.05 | 0.624 | N 90% |
| 122 | 15.33 to 15.59 | 0.73 | 0.04 | 0.614 | N 92% |
| 123 | 15.40 to 15.70 | 0.78 | 0.05 | 0.611 | N 90% |
| 124 | 15.61 to 15.84 | 0.78 | 0.04 | 0.606 | N 92% |
| 125 | 15.75 to 15.88 | 0.80 | 0.03 | 0.602 | N 94% |
| 126 | 15.95 to 16.08 | 0.74 | 0.02 | 0.594 | N 93% |
| 127 | 16.09 to 16.33 | 0.75 | 0.03 | 0.587 | N 91% |
| 128 | 16.30 to 16.41 | 0.74 | 0.01 | 0.582 | N 92% |
| 129 | 16.41 to 16.64 | 0.73 | 0.02 | 0.575 | N 93% |
| 130 | 16.61 to 16.76 | 0.72 | 0.03 | 0.570 | N 93% |
| 131 | 16.76 to 16.86 | 0.71 | 0.02 | 0.566 | N 94% |
| 132 | 16.84 to 17.07 | 0.70 | 0.04 | 0.560 | N 94% |
| 133 | 16.91 to 17.19 | 0.71 | 0.04 | 0.558 | N 94% |
| 134 | 17.50 to 17.66 | 0.85 | 0.02 | 0.537 | N 95% |
| 135 | 17.75 to 17.80 | 0.43 | 0.01 | 0.531 | N 95% |
| 136 | 18.45 to 18.53 | 0.59 | 0.01 | 0.506 | N 94% |
| 137 | 18.54 to 18.71 | 0.46 | 0.03 | 0.500 | N 92% |
| 138 | 18.68 to 18.75 | 0.56 | 0.02 | 0.498 | N 93% |
| 139 | 18.76 to 18.84 | 0.57 | 0.02 | 0.495 | N 93% |
| 140 | 18.80 to 18.95 | 0.49 | 0.03 | 0.491 | N 93% |
| 141 | 19.05 to 19.12 | 0.55 | 0.01 | 0.485 | N 93% |
| 142 | 19.43 to 19.80 | 0.54 | 0.02 | 0.466 | N 95% |
| 143 | 19.83 to 19.99 | 0.59 | 0.01 | 0.456 | N 96% |
| 144 | 20.12 to 20.18 | 0.61 | 0.00 | 0.448 | N 97% |
| 145 | 22.63 to 22.74 | −0.18 | 0.09 | 0.369 | H 91% |
| 146 | 22.92 to 23.51 | −0.19 | 0.07 | 0.354 | H 90% |
| 147 | 23.22 to 23.64 | −0.18 | 0.04 | 0.346 | H 91% |
| 148 | 23.56 to 23.89 | −0.17 | 0.02 | 0.339 | H 90% |
| 149 | 24.04 to 24.22 | −0.21 | 0.03 | 0.328 | H 89% |
| 150 | 24.22 to 24.43 | −0.15 | 0.02 | 0.322 | H 89% |
| 151 | 24.52 to 24.85 | −0.11 | 0.03 | 0.313 | H 90% |
| 152 | 25.12 to 25.25 | −0.10 | 0.01 | 0.299 | H 87% |
| 153 | 26.14 to 26.19 | −0.06 | 0.01 | 0.275 | H 90% |
| 154 | 28.50 to 28.54 | −0.06 | 0.01 | 0.222 | H 93% |
| 155 | 30.23 to 30.33 | 0.07 | 0.01 | 0.188 | H 95% |
| 156 | 30.60 to 30.75 | 0.06 | 0.01 | 0.181 | H 94% |
| 157 | 99.42 to 99.42 | −0.01 | 0.00 | 0.000 | H 93% |
| 158 | 99.45 to 99.46 | −0.01 | 0.00 | 0.000 | H 93% |
| 159 | 99.55 to 99.56 | 0.03 | 0.00 | 0.000 | H 93% |
| 160 | 99.89 to 99.90 | −0.03 | 0.00 | 0.000 | H 93% |
| 161 | 99.96 to 99.97 | −0.03 | 0.00 | 0.000 | H 93% |
| 162 | 100.50 to 100.50 | 0.03 | 0.00 | 0.000 | H 93% |

#### Expansion to first order

Warming at a fixed cell builds up a thermal pressure, positive in compression, whose slope with temperature is Σ c·γᵢ/V over the modes, where c is a mode's heat capacity. Letting the cell yield turns that into α = S·Σ c·γ/V. At 300 K, Cv = 2.3117 k per atom and V = 17.687 Å³ per atom, so Cv/V = 1.8045 MPa/K.

| Direction | γ, weighted by heat capacity | Thermal pressure's slope (MPa/K) | α (10⁻⁶/K) |
| --- | --- | --- | --- |
| xx | 0.789 | 1.424 | 5.96 |
| yy | 0.988 | 1.784 | 12.18 |
| zz | 0.310 | 0.560 | 3.19 |
| yz | −0.096 | −0.173 | −25.05 |
| xz | 0.056 | 0.101 | 16.85 |
| xy | 0.118 | 0.213 | 5.34 |

The first three add up to a volume coefficient of 21.3×10⁻⁶/K, and the shears are engineering strains. The tensor's principal values are −10.1, 9.9, 21.5×10⁻⁶/K. Zero-point motion alone swells the static cell by 0.43% in volume. The heat capacity at constant pressure adds T·V·α·C·α, which is 0.0151 k per atom at 300 K.

| T (K) | γ = αBV/Cv | α along a (10⁻⁶/K) | along b | along c | α volume | Volume over the static one (%) | Cp (J/(K mol of atoms)) |
| --- | --- | --- | --- | --- | --- | --- | --- |
| 30 | 0.702 | 1.09 | 3.97 | 1.00 | 5.31 | 0.436 | 3.657 |
| 40 | 0.651 | 1.57 | 5.17 | 1.55 | 7.30 | 0.442 | 5.422 |
| 50 | 0.620 | 1.92 | 5.99 | 2.06 | 8.84 | 0.450 | 6.904 |
| 75 | 0.581 | 2.51 | 7.16 | 3.09 | 11.48 | 0.476 | 9.567 |
| 100 | 0.566 | 2.99 | 7.85 | 3.79 | 13.31 | 0.507 | 11.392 |
| 125 | 0.559 | 3.49 | 8.40 | 4.30 | 14.86 | 0.542 | 12.871 |
| 150 | 0.556 | 3.98 | 8.89 | 4.69 | 16.24 | 0.581 | 14.173 |
| 200 | 0.549 | 4.86 | 9.71 | 5.25 | 18.52 | 0.668 | 16.368 |
| 250 | 0.543 | 5.51 | 10.32 | 5.62 | 20.17 | 0.765 | 18.063 |
| 300 | 0.537 | 5.97 | 10.77 | 5.86 | 21.33 | 0.869 | 19.345 |
| 350 | 0.531 | 6.29 | 11.09 | 6.03 | 22.15 | 0.978 | 20.313 |
| 400 | 0.527 | 6.52 | 11.32 | 6.14 | 22.74 | 1.090 | 21.052 |
| 450 | 0.523 | 6.69 | 11.50 | 6.22 | 23.17 | 1.205 | 21.624 |
| 500 | 0.520 | 6.82 | 11.63 | 6.27 | 23.50 | 1.322 | 22.076 |
| 600 | 0.516 | 6.99 | 11.82 | 6.35 | 23.94 | 1.559 | 22.740 |
| 700 | 0.512 | 7.10 | 11.93 | 6.39 | 24.22 | 1.800 | 23.209 |
| 800 | 0.510 | 7.18 | 12.01 | 6.42 | 24.41 | 2.043 | 23.566 |
| 900 | 0.507 | 7.23 | 12.07 | 6.44 | 24.53 | 2.288 | 23.854 |
| 1000 | 0.505 | 7.27 | 12.11 | 6.45 | 24.62 | 2.534 | 24.096 |

Under 30 K the mesh is too coarse for the few modes that count.

#### The quasi-harmonic approximation over volume

At each of these volumes the cell's shape and the atoms were relaxed in the static potential, and the phonons were calculated again. Energies are in meV per atom, the static one being measured from the static minimum.

| Change (%) | Volume (Å³/atom) | Static energy | Static pressure (GPa) | Lowest mode (THz) | Mean (THz) | Phonons' free energy at 0 K | 300 K | 600 K | 900 K | In the fit |
| --- | --- | --- | --- | --- | --- | --- | --- | --- | --- | --- |
| −3.5 | 17.068 | 3.35 | 1.832 | 0.26i | 12.629 | 78.35 | 33.02 | −76.01 | −220.97 | yes |
| −2.0 | 17.333 | 1.04 | 0.971 | 0.30i | 12.569 | 77.97 | 32.28 | −77.34 | −222.91 | yes |
| −1.0 | 17.510 | 0.25 | 0.461 | 0.33i | 12.529 | 77.73 | 31.78 | −78.23 | −224.20 | yes |
| 0.0 | 17.687 | 0.00 | 0.000 | 0.34i | 12.496 | 77.52 | 31.39 | −78.92 | −225.21 | yes |
| 1.0 | 17.864 | 0.24 | −0.437 | 0.36i | 12.461 | 77.30 | 30.93 | −79.75 | −226.43 | yes |
| 2.0 | 18.041 | 0.95 | −0.836 | 0.39i | 12.429 | 77.10 | 30.53 | −80.46 | −227.48 | yes |
| 3.5 | 18.306 | 2.77 | −1.320 | 0.41i | 12.389 | 76.85 | 29.95 | −81.53 | −229.06 | yes |
| 5.0 | 18.571 | 5.26 | −1.711 | 0.40i | 12.354 | 76.64 | 29.45 | −82.45 | −230.41 | yes |
| 7.0 | 18.925 | 9.46 | −2.053 | 0.43i | 12.320 | 76.43 | 28.92 | −83.43 | −231.85 | yes |
| 9.5 | 19.367 | 15.19 | −2.021 | 0.43i | 12.318 | 76.42 | 28.84 | −83.58 | −232.06 | no |

Modes that are imaginary or under 0.1 THz are left out of the sums, and take their entropy with them. So the fit uses the longest run of volumes round the static one in which a real lowest mode keeps a third of its frequency, the share that is left out changes by under 0.05%, the cell relaxed, and the results lie on smooth curves.

The static energy is fitted by a third-order Birch–Murnaghan curve, which gives the calculated pressures within 0.06 GPa, and the phonons' free energy by a parabola, which misses it at 300 K by at most 0.038 meV per atom. Their sum F is least at the equilibrium volume. There B = V·∂²F/∂V², α = (∂s/∂V)/B with s the entropy, and Cp = Cv + T·V·B·α².

| T (K) | Volume (Å³/atom) | B (GPa) | α volume (10⁻⁶/K) | The same to first order | Cp (J/(K mol of atoms)) |
| --- | --- | --- | --- | --- | --- |
| 0 | 17.7529 | 44.5 | 0.0 | 0.0 | 0.000 |
| 50 | 17.7571 | 44.4 | 9.3 | 8.8 | 6.915 |
| 75 | 17.7617 | 44.3 | 12.0 | 11.5 | 9.573 |
| 100 | 17.7673 | 44.2 | 13.9 | 13.3 | 11.396 |
| 125 | 17.7738 | 44.1 | 15.4 | 14.9 | 12.873 |
| 150 | 17.7812 | 44.0 | 16.8 | 16.2 | 14.173 |
| 200 | 17.7970 | 43.7 | 19.0 | 18.5 | 16.359 |
| 250 | 17.8146 | 43.5 | 20.6 | 20.2 | 18.042 |
| 300 | 17.8337 | 43.2 | 21.7 | 21.3 | 19.310 |
| 350 | 17.8532 | 43.0 | 22.5 | 22.2 | 20.263 |
| 400 | 17.8736 | 42.7 | 23.1 | 22.7 | 20.986 |
| 450 | 17.8945 | 42.4 | 23.5 | 23.2 | 21.543 |
| 500 | 17.9158 | 42.2 | 23.8 | 23.5 | 21.979 |
| 600 | 17.9586 | 41.7 | 24.1 | 23.9 | 22.613 |
| 700 | 18.0022 | 41.2 | 24.3 | 24.2 | 23.051 |
| 800 | 18.0463 | 40.8 | 24.4 | 24.4 | 23.376 |
| 900 | 18.0904 | 40.3 | 24.5 | 24.5 | 23.632 |
| 1000 | 18.1345 | 39.9 | 24.4 | 24.6 | 23.842 |

#### Error bars

The first-order calculation was repeated with a supercell of 1026 atoms, a mesh of 8×6×2 and strains of ±1.0%. Its lowest mode is 0.22 THz. At 300 K the two runs give the following.

| Run | α along a (10⁻⁶/K) | along b | along c | α volume | γ = αBV/Cv | Static B (GPa) | Cp (J/(K mol of atoms)) | Entropy (J/(K mol of atoms)) |
| --- | --- | --- | --- | --- | --- | --- | --- | --- |
| Main | 5.97 | 10.77 | 5.86 | 21.33 | 0.54 | 45.39 | 19.35 | 27.53 |
| Repeated | 5.53 | 10.44 | 8.53 | 21.28 | 0.53 | 44.69 | 19.35 | 27.56 |

The fit over volume was repeated without an outer volume.

| Fit | B (GPa) | α volume (10⁻⁶/K) |
| --- | --- | --- |
| All volumes | 43.20 | 21.72 |
| Without the smallest | 44.08 | 21.40 |
| Without the largest | 43.08 | 21.94 |

| Value | Source | Arithmetic | Change |
| --- | --- | --- | --- |
| Volume expansion, first order (10⁻⁶/K) | supercell, mesh and strain | 21.28 − 21.33 | −0.05 |
| Volume expansion, first order (10⁻⁶/K) | the two theories | 21.72 − 21.33 | 0.39 |
| Volume expansion, quasi-harmonic over volume (10⁻⁶/K) | the two theories | 21.33 − 21.72 | −0.39 |
| Volume expansion, quasi-harmonic over volume (10⁻⁶/K) | the fit's range | 21.40 − 21.72 | −0.32 |
| Grüneisen parameter, αBV/Cv | supercell, mesh and strain | 0.53 − 0.54 | −0.01 |
| Grüneisen parameter, αBV/Cv | the two theories | 0.39 × 0.0252, which is BV/Cv in 10⁶ K | 0.01 |
| Cp (J/(K mol of atoms)) | supercell, mesh and strain | 19.35 − 19.35 | 0.00 |
| Cp (J/(K mol of atoms)) | the expansion's bar | 2 × 0.39/41.54 × 0.13, which is Cp − Cv; 41.54 is the sum of the principal expansions without their signs | 0.00 |
| Vibrational entropy (J/(K mol of atoms)) | supercell, mesh and strain | 27.56 − 27.53 | 0.03 |
| Static bulk modulus (GPa) | supercell, mesh and strain | 44.69 − 45.39 | −0.70 |
| Bulk modulus, quasi-harmonic over volume (GPa) | the fit's range | 44.08 − 43.20 | 0.88 |

A value's bar is the root of the sum of the squares of its changes, and at least one in the last place that is printed.

### The polymorph's values

| At 300 K | Value | Error bar | The bar covers | Spread among orderings |
| --- | --- | --- | --- | --- |
| Volume expansion, first order (10⁻⁶/K) | 27.7 | ±6.8 | supercell, mesh and strain; the two theories | 3.9 |
| Volume expansion, quasi-harmonic over volume (10⁻⁶/K) | 21.4 | ±6.6 | the two theories; the fit's range | 0.2 |
| Grüneisen parameter, αBV/Cv | 0.71 | ±0.18 | supercell, mesh and strain; the two theories | 0.11 |
| Cp (J/(K mol of atoms)) | 19.42 | ±0.05 | supercell, mesh and strain; the expansion's bar | 0.04 |
| Vibrational entropy (J/(K mol of atoms)) | 27.51 | ±0.01 | supercell, mesh and strain | 0.01 |
| Static bulk modulus (GPa) | 46.3 | ±0.3 | supercell, mesh and strain | 0.5 |
| Bulk modulus, quasi-harmonic over volume (GPa) | 47.2 | ±2.3 | the fit's range | 2.4 |
| Cp (J/(g K)) | 0.305 | ±0.001 | supercell, mesh and strain; the expansion's bar | 0.001 |
| Debye temperature of the hot limit, from the mean square frequency (K) | 1390 | not calculated | nothing | 0 |

The linear expansion of ordering F3-4 at 300 K, to first order and in 10⁻⁶/K, is:

| Run | Along a | Along b | Along c | Least principal value | Middle | Greatest |
| --- | --- | --- | --- | --- | --- | --- |
| Main | 6.7 | 10.1 | 22.4 | −24.5 | 8.1 | 46.5 |
| Repeated with other settings | 6.5 | 8.7 | 21.6 | −23.0 | 7.1 | 43.9 |

As a test, six supercells were drawn from the harmonic phonons' own distribution of displacements, with zero-point motion. This is the rms force that the harmonic constants miss in them, as a share of the whole, at the first of 100, 300 and 600 K where it passes 40%. The test's supercell is smaller than the phonons', and has harmonic constants of its own. A large share need not shift an element's mean frequency much.

| T (K) | All atoms of ordering F3-4 | H | N | Mn | Sn |
| --- | --- | --- | --- | --- | --- |
| 100 | 41% | 46% | 41% | 19% | 20% |

| T (K) | All atoms of ordering F3-12 | H | N | Mn | Sn |
| --- | --- | --- | --- | --- | --- |
| 100 | 40% | 45% | 40% | 19% | 20% |

Each error bar is the weighted mean of the orderings' own. No bar covers anharmonicity beyond the quasi-harmonic level or the functional's error. With the force constants interpolated between the supercell's own wave vectors, ordering F3-4 has imaginary modes down to 0.54i THz, which are left out of any sum that meets them. At q = (0, 1/2, 0) in the conventional cell's reciprocal axes, interpolation gives 0.54i THz, and a supercell that holds that wave vector gives 0.52i THz. So the structure may distort when cold, and values that hang on the lowest modes are unsure. The potential has no spins, so magnetic order, its heat capacity and its coupling to the lattice are left out. With the force constants interpolated between the supercell's own wave vectors, ordering F3-12 has imaginary modes down to 0.36i THz, which are left out of any sum that meets them. At q = (−1/21, −3/7, −8/21) in the conventional cell's reciprocal axes, interpolation gives 0.36i THz, and a supercell that holds that wave vector gives 0.34i THz. So the structure may distort when cold, and values that hang on the lowest modes are unsure. In ordering F3-4 41% of the rms force at 100 K isn't harmonic, so its values at that temperature and above are rough. In ordering F3-12 40% of the rms force at 100 K isn't harmonic, so its values at that temperature and above are rough. No separate long-range electric term is added to the phonons, so the splitting of longitudinal from transverse optical modes is missing at Γ and rough near it. Values above room temperature assume that the phase survives. The electrons' heat capacity is left out.



Further known sources of error: the size of the finite steps or strains.

## Inelastic neutron scattering of polymorph F3

The phonons here are calculated in the learned interatomic potential that was used for the structure search.

A neutron that creates a phonon loses that phonon's energy, so the scattering at each momentum transfer Q maps the spectrum. For one mode of angular frequency ω and eigenvector e, the strength is |Σ b·exp(−Q·U·Q/2)·(Q·e)/√m|²·(n + 1)·ħ/(2ω). Σ runs over the primitive cell's N atoms, b is the natural element's coherent scattering length in pymatgen's table, U the atom's mean square displacement, m its mass and n the mode's occupation. The dynamical matrix is taken at Q with the atoms' positions in its phases, so e already holds the phase factor through which the atoms interfere. S(Q, E) is the sum of the strengths in an energy bin, averaged over the directions of Q, and divided by N and by the bin's width. Modes under 0.1 THz are left out.

Polymorph F3 is an ensemble of orderings. This covers ordering F3-4 (P1, 54 atoms) and ordering F3-12 (P1, 54 atoms), which stand for 73% and 27% of its weight at 300 K, each for itself and for any uncalculated orderings that are assigned to it.

### Ordering F3-4

The phonons are the learned potential's, from a supercell of 2430 atoms. In each of 40 shells of Q, 0.25 1/Å thick, 100 vectors were drawn at random. The table gives S(Q, E) in thousandths of fm² per meV and atom, averaged over ranges of Q in 1/Å. Empty rows are skipped. Below the optical modes the scattering comes from few of the vectors, and is the least sure. Warming fills the low modes, but its thermal factor also weakens every one-phonon line, so the warm spectrum can lie under the cold one at high energies.

| Energy (meV) | 20 K, Q 0 to 2 | 20 K, Q 2 to 4 | 20 K, Q 4 to 6 | 20 K, Q 6 to 8 | 20 K, Q 8 to 10 | 300 K, Q 2 to 10 |
| --- | --- | --- | --- | --- | --- | --- |
| 0.0 to 2.6 | 1.4 | 14.8 | 27.5 | 67.5 | 151.4 | 330.1 |
| 2.6 to 5.2 | 3.1 | 35.4 | 79.3 | 146.5 | 237.9 | 390.5 |
| 5.2 to 7.8 | 4.8 | 48.1 | 105.7 | 200.7 | 307.4 | 399.8 |
| 7.8 to 10.3 | 5.2 | 51.1 | 110.3 | 219.7 | 317.4 | 333.9 |
| 10.3 to 12.9 | 3.1 | 34.6 | 81.2 | 157.3 | 231.4 | 210.9 |
| 12.9 to 15.5 | 2.1 | 20.9 | 52.7 | 97.3 | 144.7 | 124.4 |
| 15.5 to 18.1 | 2.5 | 21.4 | 54.3 | 94.9 | 147.3 | 112.8 |
| 18.1 to 20.7 | 1.5 | 11.0 | 28.7 | 43.3 | 71.4 | 49.5 |
| 20.7 to 23.3 | 1.4 | 10.4 | 25.1 | 43.6 | 71.9 | 41.9 |
| 23.3 to 25.9 | 0.4 | 3.3 | 8.6 | 11.9 | 19.4 | 11.8 |
| 25.9 to 28.5 | 0.5 | 2.9 | 8.1 | 15.0 | 23.8 | 13.2 |
| 28.5 to 31.0 | 0.4 | 3.1 | 7.9 | 14.7 | 22.2 | 12.3 |
| 31.0 to 33.6 | 0.1 | 0.5 | 1.5 | 2.4 | 3.7 | 1.9 |
| 36.2 to 38.8 | 0.6 | 7.8 | 18.6 | 23.7 | 40.8 | 18.5 |
| 38.8 to 41.4 | 0.6 | 8.0 | 16.0 | 20.7 | 37.4 | 16.4 |
| 44.0 to 46.6 | 1.1 | 15.2 | 35.1 | 46.5 | 78.5 | 33.1 |
| 46.6 to 49.2 | 1.1 | 14.8 | 44.8 | 66.4 | 95.3 | 41.5 |
| 49.2 to 51.7 | 0.8 | 8.9 | 26.8 | 39.9 | 59.1 | 24.7 |
| 51.7 to 54.3 | 1.4 | 13.9 | 37.5 | 62.9 | 90.8 | 40.9 |
| 54.3 to 56.9 | 2.1 | 21.6 | 56.6 | 98.7 | 152.4 | 66.1 |
| 56.9 to 59.5 | 1.8 | 19.3 | 51.5 | 84.4 | 119.7 | 52.3 |
| 59.5 to 62.1 | 3.2 | 27.1 | 71.1 | 124.3 | 180.5 | 78.0 |
| 62.1 to 64.7 | 2.7 | 21.8 | 57.7 | 102.8 | 149.3 | 64.5 |
| 64.7 to 67.3 | 2.4 | 17.6 | 50.0 | 84.7 | 129.4 | 55.3 |
| 67.3 to 69.9 | 3.2 | 18.9 | 50.6 | 92.6 | 129.6 | 56.6 |
| 69.9 to 72.4 | 2.5 | 12.4 | 32.3 | 56.2 | 87.5 | 36.4 |
| 72.4 to 75.0 | 0.6 | 2.6 | 6.5 | 11.3 | 15.9 | 7.3 |
| 75.0 to 77.6 | 1.0 | 8.3 | 21.6 | 39.5 | 59.4 | 24.9 |
| 77.6 to 80.2 | 1.5 | 8.9 | 24.7 | 42.0 | 66.5 | 27.4 |
| 80.2 to 82.8 | 0.6 | 2.8 | 7.6 | 13.3 | 20.7 | 8.6 |
| 82.8 to 85.4 | 1.4 | 6.4 | 17.1 | 29.0 | 45.3 | 19.1 |
| 93.1 to 95.7 | 0.9 | 9.0 | 14.9 | 18.6 | 16.9 | 9.1 |
| 95.7 to 98.3 | 2.0 | 12.4 | 21.8 | 27.4 | 25.4 | 13.6 |
| 98.3 to 100.9 | 2.5 | 12.0 | 21.6 | 26.1 | 25.9 | 13.1 |
| 100.9 to 103.5 | 1.5 | 6.7 | 11.0 | 13.8 | 14.3 | 7.1 |
| 103.5 to 106.1 | 1.6 | 5.0 | 8.5 | 11.3 | 11.1 | 5.3 |
| 106.1 to 108.7 | 1.4 | 5.0 | 8.9 | 10.9 | 11.5 | 5.6 |
| 116.4 to 119.0 | 1.1 | 4.9 | 8.5 | 11.4 | 11.3 | 5.7 |
| 124.2 to 126.8 | 0.8 | 4.7 | 9.1 | 10.9 | 11.0 | 5.6 |
| 126.8 to 129.4 | 0.9 | 4.2 | 7.7 | 10.1 | 10.8 | 5.1 |
| 408.8 to 411.3 | 0.7 | 3.1 | 7.6 | 14.8 | 13.0 | 5.9 |
| 411.3 to 413.9 | 0.4 | 2.0 | 4.7 | 9.5 | 8.5 | 3.4 |
| 413.9 to 416.5 | 0.2 | 1.0 | 2.5 | 4.4 | 4.4 | 1.8 |

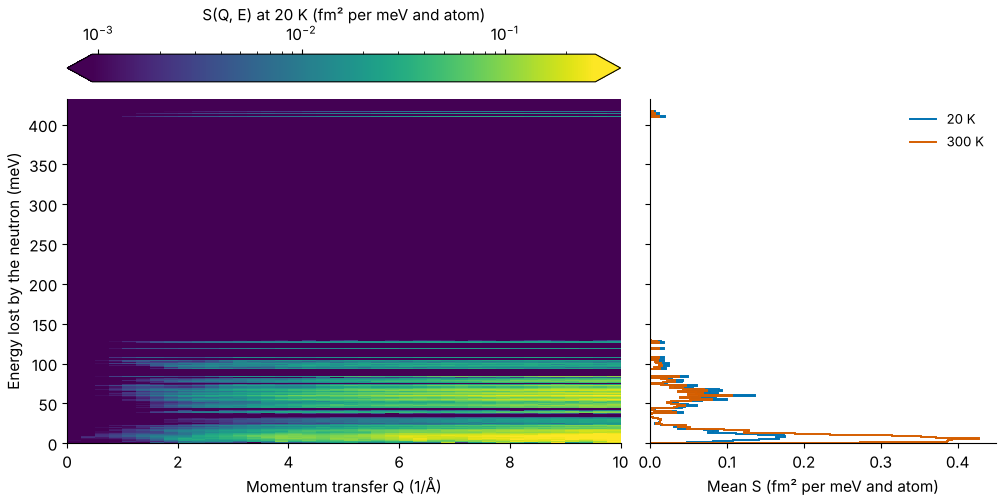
The coherent one-phonon scattering by a powder of ordering F3-4 at 20 K (left, on a logarithmic scale), and its mean over Q from 2 to 10 1/Å at two temperatures (right). The speckle comes from sampling 100 vectors in each shell of Q.

These are the peaks of the mean spectrum at 20 K. A peak is a bin, 1.29 meV wide, that stands over three combined standard errors above the dip between it and any higher one. The search starts after the first bin that lies wholly above 0.1 THz, and at most the ten highest are listed.

| Energy (meV) | THz | S (fm² per meV and atom) | Standard error of S over ten batches of directions |
| --- | --- | --- | --- |
| 8.4 | 2.03 | 0.1754 | ±0.0027 |
| 16.2 | 3.91 | 0.0888 | ±0.0007 |
| 22.6 | 5.47 | 0.0447 | ±0.0007 |
| 47.2 | 11.42 | 0.0606 | ±0.0016 |
| 55.0 | 13.29 | 0.0999 | ±0.0015 |
| 60.1 | 14.54 | 0.1372 | ±0.0012 |
| 62.7 | 15.17 | 0.0883 | ±0.0011 |
| 66.6 | 16.11 | 0.0933 | ±0.0005 |
| 71.8 | 17.36 | 0.0616 | ±0.0011 |
| 83.4 | 20.17 | 0.0489 | ±0.0010 |

### Ordering F3-12

The phonons are the learned potential's, from a supercell of 2268 atoms. In each of 40 shells of Q, 0.25 1/Å thick, 100 vectors were drawn at random. The table gives S(Q, E) in thousandths of fm² per meV and atom, averaged over ranges of Q in 1/Å. Empty rows are skipped. Below the optical modes the scattering comes from few of the vectors, and is the least sure. Warming fills the low modes, but its thermal factor also weakens every one-phonon line, so the warm spectrum can lie under the cold one at high energies.

| Energy (meV) | 20 K, Q 0 to 2 | 20 K, Q 2 to 4 | 20 K, Q 4 to 6 | 20 K, Q 6 to 8 | 20 K, Q 8 to 10 | 300 K, Q 2 to 10 |
| --- | --- | --- | --- | --- | --- | --- |
| 0.0 to 2.6 | 1.5 | 14.7 | 21.6 | 63.3 | 118.2 | 292.0 |
| 2.6 to 5.2 | 2.7 | 33.5 | 77.2 | 144.8 | 226.2 | 394.6 |
| 5.2 to 7.8 | 5.1 | 48.9 | 109.9 | 207.2 | 323.8 | 426.4 |
| 7.8 to 10.4 | 5.0 | 49.1 | 107.5 | 211.5 | 310.9 | 330.9 |
| 10.4 to 12.9 | 3.8 | 39.3 | 92.7 | 178.7 | 262.6 | 242.9 |
| 12.9 to 15.5 | 1.8 | 19.8 | 48.8 | 90.9 | 136.5 | 118.0 |
| 15.5 to 18.1 | 2.5 | 21.5 | 54.3 | 92.9 | 148.5 | 112.8 |
| 18.1 to 20.7 | 1.5 | 10.6 | 28.0 | 42.8 | 71.0 | 49.3 |
| 20.7 to 23.3 | 1.4 | 11.9 | 28.8 | 47.0 | 75.5 | 45.3 |
| 23.3 to 25.9 | 0.3 | 1.5 | 4.0 | 7.1 | 11.6 | 6.9 |
| 25.9 to 28.5 | 0.5 | 2.7 | 7.7 | 13.7 | 22.1 | 12.4 |
| 28.5 to 31.1 | 0.5 | 3.3 | 9.0 | 16.2 | 24.2 | 13.5 |
| 31.1 to 33.7 | 0.1 | 0.6 | 1.6 | 2.7 | 3.7 | 2.1 |
| 36.2 to 38.8 | 0.6 | 7.9 | 18.8 | 23.9 | 40.4 | 18.6 |
| 38.8 to 41.4 | 0.6 | 8.1 | 16.0 | 20.9 | 37.5 | 16.6 |
| 44.0 to 46.6 | 1.1 | 15.8 | 36.7 | 49.0 | 82.0 | 35.5 |
| 46.6 to 49.2 | 1.0 | 14.3 | 43.3 | 64.3 | 93.2 | 40.9 |
| 49.2 to 51.8 | 0.9 | 10.1 | 29.8 | 42.2 | 63.2 | 26.9 |
| 51.8 to 54.4 | 1.3 | 14.2 | 38.8 | 63.0 | 93.9 | 42.3 |
| 54.4 to 56.9 | 1.7 | 18.0 | 47.8 | 85.5 | 123.3 | 55.2 |
| 56.9 to 59.5 | 3.2 | 29.8 | 78.2 | 135.4 | 198.1 | 85.7 |
| 59.5 to 62.1 | 2.7 | 23.8 | 63.2 | 113.6 | 161.4 | 70.3 |
| 62.1 to 64.7 | 2.5 | 18.9 | 49.0 | 85.0 | 126.4 | 54.0 |
| 64.7 to 67.3 | 2.3 | 15.1 | 42.3 | 72.0 | 111.0 | 47.0 |
| 67.3 to 69.9 | 2.9 | 17.6 | 46.6 | 81.6 | 119.0 | 52.4 |
| 69.9 to 72.5 | 1.2 | 6.4 | 17.9 | 32.2 | 46.1 | 20.3 |
| 72.5 to 75.1 | 1.2 | 6.8 | 17.3 | 30.9 | 48.2 | 20.5 |
| 75.1 to 77.7 | 1.8 | 11.6 | 32.2 | 56.6 | 86.6 | 35.9 |
| 77.7 to 80.2 | 1.3 | 8.1 | 21.5 | 37.2 | 58.6 | 24.1 |
| 80.2 to 82.8 | 1.4 | 6.6 | 17.6 | 30.7 | 46.2 | 19.6 |
| 82.8 to 85.4 | 0.7 | 3.3 | 8.6 | 14.5 | 21.7 | 9.4 |
| 93.2 to 95.8 | 1.0 | 9.3 | 15.3 | 19.6 | 17.4 | 9.6 |
| 95.8 to 98.4 | 2.0 | 12.2 | 21.9 | 26.8 | 25.3 | 13.6 |
| 98.4 to 101.0 | 2.6 | 12.5 | 22.1 | 26.9 | 26.9 | 13.7 |
| 101.0 to 103.5 | 1.3 | 6.1 | 10.0 | 12.7 | 12.7 | 6.5 |
| 103.5 to 106.1 | 1.6 | 5.0 | 8.5 | 11.2 | 11.2 | 5.4 |
| 106.1 to 108.7 | 1.4 | 5.0 | 8.9 | 10.9 | 11.5 | 5.7 |
| 116.5 to 119.1 | 1.1 | 4.9 | 8.5 | 11.5 | 11.3 | 5.8 |
| 124.3 to 126.8 | 1.3 | 7.1 | 13.4 | 16.8 | 17.0 | 8.7 |
| 126.8 to 129.4 | 0.4 | 1.8 | 3.5 | 4.3 | 4.8 | 2.3 |
| 409.0 to 411.6 | 0.5 | 2.1 | 5.0 | 10.1 | 8.3 | 3.9 |
| 411.6 to 414.2 | 0.7 | 3.0 | 7.3 | 14.1 | 13.2 | 5.5 |
| 414.2 to 416.8 | 0.2 | 1.0 | 2.5 | 4.4 | 4.4 | 1.8 |

These are the peaks of the mean spectrum at 20 K. A peak is a bin, 1.29 meV wide, that stands over three combined standard errors above the dip between it and any higher one. The search starts after the first bin that lies wholly above 0.1 THz, and at most the ten highest are listed.

| Energy (meV) | THz | S (fm² per meV and atom) | Standard error of S over ten batches of directions |
| --- | --- | --- | --- |
| 5.8 | 1.41 | 0.1760 | ±0.0028 |
| 16.2 | 3.91 | 0.0839 | ±0.0008 |
| 44.7 | 10.80 | 0.0530 | ±0.0008 |
| 47.2 | 11.42 | 0.0564 | ±0.0012 |
| 55.0 | 13.30 | 0.1016 | ±0.0013 |
| 58.9 | 14.24 | 0.1261 | ±0.0014 |
| 65.4 | 15.80 | 0.0683 | ±0.0010 |
| 69.2 | 16.74 | 0.0804 | ±0.0009 |
| 73.1 | 17.68 | 0.0516 | ±0.0008 |
| 77.0 | 18.62 | 0.0847 | ±0.0009 |

### Limits

As a test, six supercells were drawn from the harmonic phonons' own distribution of displacements, with zero-point motion. This is the rms force that the harmonic constants miss in them, as a share of the whole, at the first of 100, 300 and 600 K where it passes 40%. The test's supercell is smaller than the phonons', and has harmonic constants of its own. A large share need not shift an element's mean frequency much.

| T (K) | All atoms of ordering F3-4 | H | N | Mn | Sn |
| --- | --- | --- | --- | --- | --- |
| 100 | 41% | 46% | 41% | 19% | 20% |

| T (K) | All atoms of ordering F3-12 | H | N | Mn | Sn |
| --- | --- | --- | --- | --- | --- |
| 100 | 40% | 45% | 40% | 19% | 20% |

The bars cover the sampling alone. Incoherent scattering, absorption, scattering by several phonons and the modes' widths are left out, as is which Q and E an instrument can reach. With the force constants interpolated between the supercell's own wave vectors, ordering F3-4 has imaginary modes down to 0.54i THz, which are left out of any sum that meets them. At q = (0, 1/2, 0) in the conventional cell's reciprocal axes, interpolation gives 0.54i THz, and a supercell that holds that wave vector gives 0.52i THz. So the structure may distort when cold, and values that hang on the lowest modes are unsure. With the force constants interpolated between the supercell's own wave vectors, ordering F3-12 has imaginary modes down to 0.36i THz, which are left out of any sum that meets them. At q = (−1/21, −3/7, −8/21) in the conventional cell's reciprocal axes, interpolation gives 0.36i THz, and a supercell that holds that wave vector gives 0.34i THz. So the structure may distort when cold, and values that hang on the lowest modes are unsure. In ordering F3-4 41% of the rms force at 100 K isn't harmonic, so its values at that temperature and above are rough. In ordering F3-12 40% of the rms force at 100 K isn't harmonic, so its values at that temperature and above are rough. No separate long-range electric term is added to the phonons, so the splitting of longitudinal from transverse optical modes is missing at Γ and rough near it. The potential has no spins, and magnetic scattering is left out. Ordinary hydrogen scatters mostly incoherently, so a measured spectrum would follow its own motion instead.

## Powder patterns and thermal motion of polymorph F3

DFT here is VASP in r²SCAN+rVV10.

The phonons here are calculated in the learned interatomic potential that was used for the structure search.

A powder pattern is how a laboratory would recognise the phase. The lines' places follow from the cell by Bragg's law, λ = 2d sin θ, and their strengths from the structure factor F = Σ f·exp(−2π² g·U·g)·exp(2πi g·r), summed over the atoms. Here g is the reciprocal vector of length 1/d, r an atom's place, U its tensor of mean square displacements, and f its scattering strength. For X-rays f starts at the atomic number and falls with sin θ/λ, and for neutrons it's a fixed length, which doesn't grow with the atomic number. Both come from standard tables for neutral, natural atoms. The wavelength is set to λ = 1.5406 Å (copper Kα₁) throughout.

Polymorph F3 is an ensemble of orderings. Patterns were simulated for ordering F3-4 (P1, 54 atoms) and ordering F3-12 (P1, 54 atoms), which stand for 73% and 27% of its weight at 300 K, each for itself and for any uncalculated orderings that are assigned to it. The drawn pattern is their sum with those weights. Each is a periodic ordering, so disorder within a crystal isn't included.

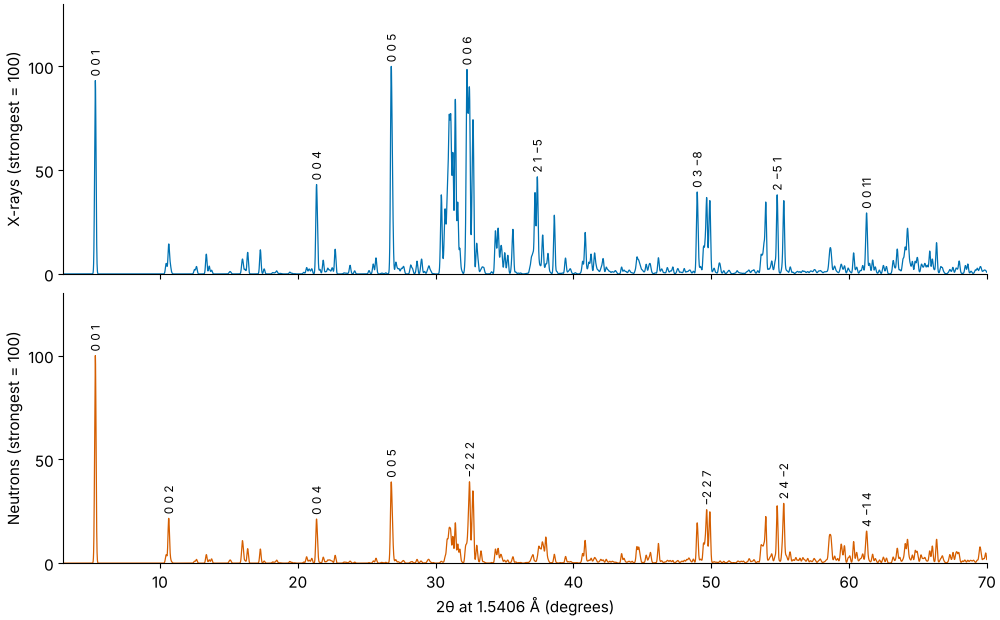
The calculated powder pattern of ordering F3-4 and ordering F3-12, added by their weights as separate crystallites, for X-rays (top) and neutrons (bottom). Lines are given a full width of 0.12°, and some strong peaks are labelled, in the conventional cell of ordering F3-4, by the reflection that adds the most at their top.

### Ordering F3-4

DFT's static cell, in P1, has a = 6.771, b = 8.762 and c = 16.934 Å, with α = 98.9°, β = 95.8° and γ = 101.9°. The thermal strain comes from the learned potential's phonons in twelve strained cells. To first order it is the elastic compliance times Σ E·γ/V, where E is a mode's energy with its zero-point part, γ its Grüneisen tensor and V the volume. At 300 K that gives 0.30%, 0.41% and 0.69% along a, b and c. The cell then has a = 6.791, b = 8.798 and c = 17.052 Å, with α = 100.0°, β = 95.7° and γ = 101.7°, which is 1.1% larger in volume. The fractional coordinates are left as DFT's.

#### Thermal motion

An atom of mass m has U = Σ E·e·e*/(m·ω²), averaged over the mesh's wave vectors and summed over the branches, where E is a mode's energy with its zero-point part and e the atom's part of its eigenvector. These come from the learned potential's harmonic phonons, on a mesh of 10×8×4. A finite mesh misses a little of the longest waves' motion. At 300 K the distinct sites have the following, in Å², with B = 8π²U for the mean.

| Element and Wyckoff letter | x | y | z | Least U | Middle | Greatest | Mean U | B |
| --- | --- | --- | --- | --- | --- | --- | --- | --- |
| H a | 0.5543 | 0.9564 | 0.1360 | 0.0183 | 0.0292 | 0.0365 | 0.0280 | 2.21 |
| H a | 0.8228 | 0.2318 | 0.0006 | 0.0181 | 0.0308 | 0.0363 | 0.0284 | 2.24 |
| H a | 0.1441 | 0.5096 | 0.0156 | 0.0203 | 0.0383 | 0.0422 | 0.0336 | 2.65 |
| H a | 0.0239 | 0.9579 | 0.1347 | 0.0185 | 0.0293 | 0.0369 | 0.0282 | 2.23 |
| H a | 0.3253 | 0.2388 | 0.0026 | 0.0202 | 0.0341 | 0.0385 | 0.0309 | 2.44 |
| H a | 0.6475 | 0.5076 | 0.0154 | 0.0202 | 0.0386 | 0.0393 | 0.0327 | 2.58 |
| N a | 0.5089 | 0.8749 | 0.0832 | 0.0096 | 0.0116 | 0.0147 | 0.0120 | 0.95 |
| N a | 0.5048 | 0.3489 | 0.6320 | 0.0069 | 0.0074 | 0.0098 | 0.0081 | 0.64 |
| N a | 0.6651 | 0.1836 | 0.4615 | 0.0098 | 0.0101 | 0.0133 | 0.0111 | 0.87 |
| N a | 0.8417 | 0.6846 | 0.6375 | 0.0074 | 0.0080 | 0.0099 | 0.0084 | 0.66 |
| N a | 0.8245 | 0.1883 | 0.0537 | 0.0095 | 0.0105 | 0.0139 | 0.0113 | 0.89 |
| N a | 0.5001 | 0.5165 | 0.4673 | 0.0065 | 0.0078 | 0.0095 | 0.0079 | 0.62 |
| N a | 0.1719 | 0.0173 | 0.6323 | 0.0065 | 0.0075 | 0.0094 | 0.0078 | 0.61 |
| N a | 0.1642 | 0.5277 | 0.0777 | 0.0099 | 0.0131 | 0.0161 | 0.0131 | 1.03 |
| N a | 0.8358 | 0.8472 | 0.4679 | 0.0074 | 0.0078 | 0.0100 | 0.0084 | 0.66 |
| N a | 0.9987 | 0.8757 | 0.0822 | 0.0094 | 0.0115 | 0.0153 | 0.0121 | 0.95 |
| N a | 0.0035 | 0.3466 | 0.6319 | 0.0070 | 0.0073 | 0.0098 | 0.0080 | 0.64 |
| N a | 0.1671 | 0.1844 | 0.4615 | 0.0080 | 0.0089 | 0.0116 | 0.0095 | 0.75 |
| N a | 0.3384 | 0.6822 | 0.6390 | 0.0074 | 0.0080 | 0.0099 | 0.0084 | 0.67 |
| N a | 0.3266 | 0.1974 | 0.0561 | 0.0096 | 0.0114 | 0.0159 | 0.0123 | 0.97 |
| N a | 0.9997 | 0.5126 | 0.4680 | 0.0069 | 0.0079 | 0.0095 | 0.0081 | 0.64 |
| N a | 0.6675 | 0.0169 | 0.6286 | 0.0071 | 0.0079 | 0.0114 | 0.0088 | 0.69 |
| N a | 0.6677 | 0.5261 | 0.0775 | 0.0101 | 0.0126 | 0.0159 | 0.0129 | 1.01 |
| N a | 0.3346 | 0.8461 | 0.4682 | 0.0074 | 0.0079 | 0.0100 | 0.0084 | 0.67 |
| Mn a | 0.4624 | 0.2987 | 0.5059 | 0.0075 | 0.0096 | 0.0110 | 0.0094 | 0.74 |
| Mn a | 0.1364 | 0.8124 | 0.6870 | 0.0074 | 0.0084 | 0.0108 | 0.0089 | 0.70 |
| Mn a | 0.9512 | 0.2955 | 0.5059 | 0.0076 | 0.0097 | 0.0109 | 0.0094 | 0.74 |
| Mn a | 0.2586 | 0.9474 | 0.0260 | 0.0091 | 0.0124 | 0.0159 | 0.0125 | 0.98 |
| Mn a | 0.6282 | 0.9802 | 0.5035 | 0.0077 | 0.0091 | 0.0121 | 0.0096 | 0.76 |
| Mn a | 0.6340 | 0.8132 | 0.6760 | 0.0073 | 0.0093 | 0.0149 | 0.0105 | 0.83 |
| Sn a | 0.0123 | 0.1716 | 0.8572 | 0.0113 | 0.0323 | 0.0448 | 0.0295 | 2.33 |
| Sn a | 0.7511 | 0.9342 | 0.0146 | 0.0084 | 0.0098 | 0.0116 | 0.0099 | 0.78 |
| Sn a | 0.2813 | 0.7895 | 0.3314 | 0.0106 | 0.0130 | 0.0224 | 0.0153 | 1.21 |
| Sn a | 0.9609 | 0.1379 | 0.6859 | 0.0057 | 0.0067 | 0.0093 | 0.0072 | 0.57 |
| Sn a | 0.7948 | 0.6384 | 0.5132 | 0.0054 | 0.0070 | 0.0087 | 0.0070 | 0.55 |
| Sn a | 0.8821 | 0.5505 | 0.8632 | 0.0121 | 0.0253 | 0.0320 | 0.0231 | 1.83 |
| Sn a | 0.1248 | 0.3029 | 0.1283 | 0.0084 | 0.0112 | 0.0158 | 0.0118 | 0.93 |
| Sn a | 0.1233 | 0.1433 | 0.3291 | 0.0119 | 0.0189 | 0.0239 | 0.0182 | 1.44 |
| Sn a | 0.8042 | 0.4801 | 0.6892 | 0.0059 | 0.0064 | 0.0092 | 0.0072 | 0.57 |
| Sn a | 0.1302 | 0.9786 | 0.5063 | 0.0063 | 0.0066 | 0.0090 | 0.0073 | 0.57 |
| Sn a | 0.2078 | 0.8806 | 0.8569 | 0.0123 | 0.0295 | 0.0403 | 0.0273 | 2.16 |
| Sn a | 0.9671 | 0.6650 | 0.1395 | 0.0090 | 0.0109 | 0.0132 | 0.0110 | 0.87 |
| Sn a | 0.4546 | 0.4780 | 0.3314 | 0.0103 | 0.0160 | 0.0169 | 0.0144 | 1.14 |
| Sn a | 0.5546 | 0.2189 | 0.8602 | 0.0110 | 0.0238 | 0.0294 | 0.0214 | 1.69 |
| Sn a | 0.7843 | 0.7923 | 0.3313 | 0.0104 | 0.0135 | 0.0233 | 0.0157 | 1.24 |
| Sn a | 0.4718 | 0.1409 | 0.6873 | 0.0057 | 0.0067 | 0.0094 | 0.0072 | 0.57 |
| Sn a | 0.2939 | 0.6377 | 0.5144 | 0.0054 | 0.0071 | 0.0087 | 0.0070 | 0.56 |
| Sn a | 0.3377 | 0.5033 | 0.8647 | 0.0123 | 0.0218 | 0.0308 | 0.0216 | 1.71 |
| Sn a | 0.6205 | 0.3022 | 0.1284 | 0.0086 | 0.0112 | 0.0144 | 0.0114 | 0.90 |
| Sn a | 0.6209 | 0.1417 | 0.3323 | 0.0128 | 0.0188 | 0.0223 | 0.0180 | 1.42 |
| Sn a | 0.3021 | 0.4767 | 0.6902 | 0.0059 | 0.0064 | 0.0091 | 0.0072 | 0.56 |
| Sn a | 0.6408 | 0.8180 | 0.8462 | 0.0109 | 0.0533 | 0.0959 | 0.0534 | 4.21 |
| Sn a | 0.4679 | 0.6629 | 0.1395 | 0.0089 | 0.0109 | 0.0136 | 0.0111 | 0.88 |
| Sn a | 0.9536 | 0.4732 | 0.3320 | 0.0102 | 0.0159 | 0.0162 | 0.0141 | 1.11 |

| T (K) | Mean U of H | Mean U of N | Mean U of Mn | Mean U of Sn |
| --- | --- | --- | --- | --- |
| 0 | 0.0183 | 0.0032 | 0.0021 | 0.0018 |
| 100 | 0.0210 | 0.0048 | 0.0039 | 0.0055 |
| 200 | 0.0253 | 0.0072 | 0.0069 | 0.0106 |
| 300 | 0.0303 | 0.0098 | 0.0100 | 0.0157 |
| 400 | 0.0360 | 0.0126 | 0.0132 | 0.0209 |
| 600 | 0.0484 | 0.0183 | 0.0197 | 0.0313 |
| 900 | 0.0683 | 0.0271 | 0.0295 | 0.0469 |

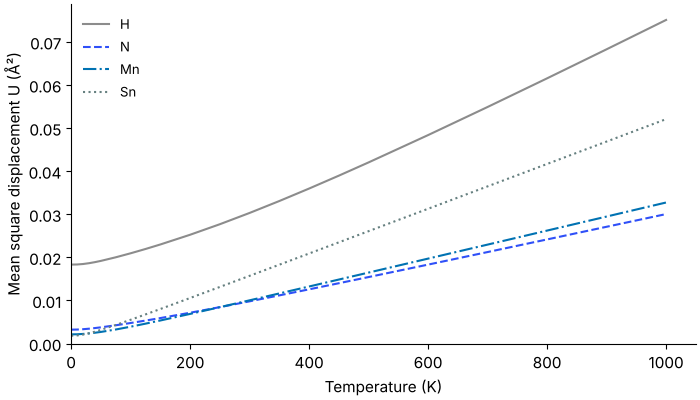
The harmonic mean square displacement along one direction in ordering F3-4, averaged over directions and over each element's atoms. What remains at 0 K is zero-point motion.

#### The strongest X-ray line, worked through

For 0 0 6, d = 2.7716 Å, so 2θ = 32.27° and sin θ/λ = 0.1804 per Å. Each element's sum is over its atoms in the calculated cell of 54, and holds their phases and thermal factors.

| Element | f (electrons) | Sum, real part | Imaginary part |
| --- | --- | --- | --- |
| H | 0.62 | 4.176 | −0.580 |
| N | 4.88 | −1.284 | −8.923 |
| Mn | 19.68 | 4.997 | 2.361 |
| Sn | 41.46 | 16.593 | 5.069 |

Adding f times each sum gives |F| = 811.1 electrons. The line's strength is |F|² times the number of equivalent reflections, 2, times the Lorentz and polarisation factor (1 + cos²2θ)/(sin²θ·cos θ) = 23.1. Neutrons have the same form without the factor 1 + cos²2θ.

#### Lines

From 2θ = 3.1° to 70°, 256 distinct reflections reach 1% of the strongest for X-rays or for neutrons. These are the 150 strongest. Reflections that overlap are listed apart.

| h k l | d (Å) | 2θ (°) | Equivalents | X-ray F (electrons) | X-ray strength (strongest = 100) | Neutron F (fm) | Neutron strength (strongest = 100) |
| --- | --- | --- | --- | --- | --- | --- | --- |
| 0 0 1 | 16.6297 | 5.31 | 2 | 113.4 | 78.6 | 51.7 | 100.0 |
| 0 1 0 | 8.4442 | 10.47 | 2 | 53.8 | 4.5 | 20.7 | 4.1 |
| 0 0 2 | 8.3149 | 10.63 | 2 | 89.9 | 12.2 | 49.0 | 22.5 |
| 0 1 −1 | 8.2177 | 10.76 | 2 | 53.3 | 4.2 | 15.8 | 2.3 |
| 0 1 1 | 6.9890 | 12.66 | 2 | 61.6 | 4.0 | 19.0 | 2.4 |
| 0 1 −2 | 6.6192 | 13.37 | 2 | 103.3 | 10.2 | 27.0 | 4.3 |
| 0 0 3 | 5.5432 | 15.98 | 2 | 89.3 | 5.3 | 48.4 | 9.8 |
| 0 1 2 | 5.4111 | 16.37 | 2 | 136.9 | 11.8 | 48.4 | 9.4 |
| 0 1 −3 | 5.1251 | 17.29 | 2 | 153.2 | 13.2 | 50.5 | 9.1 |
| 0 2 −1 | 4.3014 | 20.63 | 2 | 63.4 | 1.6 | 32.0 | 2.6 |
| 0 1 3 | 4.2615 | 20.83 | 2 | 82.6 | 2.6 | 27.0 | 1.8 |
| 0 2 0 | 4.2221 | 21.02 | 2 | 83.7 | 2.6 | 34.8 | 3.0 |
| 0 0 4 | 4.1574 | 21.36 | 2 | 343.4 | 42.9 | 102.9 | 25.1 |
| 0 1 −4 | 4.0639 | 21.85 | 2 | 131.4 | 6.0 | 37.8 | 3.2 |
| 0 2 1 | 3.9110 | 22.72 | 2 | 205.6 | 13.5 | 49.0 | 5.0 |
| 0 2 −3 | 3.7359 | 23.80 | 2 | 121.4 | 4.3 | 21.9 | 0.9 |
| 0 1 4 | 3.4667 | 25.68 | 2 | 187.4 | 8.7 | 43.0 | 3.1 |
| 2 −1 0 | 3.3311 | 26.74 | 2 | 119.1 | 3.2 | 47.6 | 3.5 |
| 0 1 −5 | 3.3285 | 26.76 | 2 | 238.2 | 12.9 | 57.9 | 5.1 |
| 0 0 5 | 3.3259 | 26.78 | 2 | 620.5 | 87.2 | 159.1 | 38.9 |
| 1 2 −1 | 3.3210 | 26.82 | 2 | 116.9 | 3.1 | 21.0 | 0.7 |
| 2 0 −1 | 3.3197 | 26.83 | 2 | 114.5 | 3.0 | 45.4 | 3.2 |
| 0 2 −4 | 3.3096 | 26.92 | 2 | 118.4 | 3.1 | 18.6 | 0.5 |
| 1 2 0 | 3.2400 | 27.51 | 2 | 110.2 | 2.6 | 15.0 | 0.3 |
| 2 0 −2 | 3.2189 | 27.69 | 2 | 119.1 | 3.0 | 29.2 | 1.2 |
| 1 2 −3 | 3.1130 | 28.65 | 2 | 157.8 | 4.9 | 36.2 | 1.8 |
| 0 2 3 | 3.0768 | 29.00 | 2 | 190.9 | 7.0 | 20.5 | 0.6 |
| 2 0 −3 | 3.0218 | 29.54 | 2 | 135.2 | 3.4 | 34.3 | 1.5 |
| −2 1 3 | 2.9371 | 30.41 | 2 | 159.9 | 4.4 | 21.0 | 0.5 |
| 2 −2 0 | 2.9350 | 30.43 | 2 | 407.1 | 28.6 | 16.5 | 0.3 |
| 2 0 2 | 2.9257 | 30.53 | 2 | 139.9 | 3.4 | 18.9 | 0.4 |
| 2 1 −1 | 2.9106 | 30.69 | 2 | 344.0 | 20.0 | 35.8 | 1.5 |
| 0 2 −5 | 2.9090 | 30.71 | 2 | 227.9 | 8.8 | 42.2 | 2.1 |
| 2 −2 1 | 2.8974 | 30.84 | 2 | 370.3 | 23.0 | 87.3 | 9.0 |
| −2 2 1 | 2.8833 | 30.99 | 2 | 643.1 | 68.6 | 123.0 | 17.6 |
| 2 1 −2 | 2.8750 | 31.08 | 2 | 399.1 | 26.3 | 90.8 | 9.6 |
| 0 3 −1 | 2.8708 | 31.13 | 2 | 375.2 | 23.1 | 20.6 | 0.5 |
| 2 1 0 | 2.8590 | 31.26 | 2 | 616.0 | 61.8 | 119.9 | 16.5 |
| 0 3 −2 | 2.8434 | 31.44 | 2 | 766.9 | 94.6 | 151.0 | 25.9 |
| 0 3 0 | 2.8147 | 31.77 | 2 | 269.8 | 11.5 | 84.9 | 8.0 |
| 2 −2 2 | 2.7802 | 32.17 | 2 | 145.4 | 3.2 | 83.0 | 7.5 |
| 2 −1 3 | 2.7798 | 32.17 | 2 | 133.1 | 2.7 | 6.6 | 0.0 |
| 0 0 6 | 2.7716 | 32.27 | 2 | 811.1 | 100.0 | 81.8 | 7.2 |
| 2 1 −3 | 2.7613 | 32.40 | 2 | 131.2 | 2.6 | 75.0 | 6.0 |
| −2 2 2 | 2.7553 | 32.47 | 2 | 649.9 | 63.4 | 182.6 | 35.6 |
| 0 3 −3 | 2.7392 | 32.66 | 2 | 526.0 | 41.0 | 156.1 | 25.7 |
| 2 1 1 | 2.7331 | 32.74 | 2 | 652.4 | 62.7 | 179.8 | 34.0 |
| 0 2 4 | 2.7056 | 33.08 | 2 | 208.1 | 6.2 | 36.8 | 1.4 |
| 0 3 1 | 2.6887 | 33.30 | 2 | 53.6 | 0.4 | 85.7 | 7.5 |
| 2 0 3 | 2.6727 | 33.50 | 2 | 142.5 | 2.8 | 25.4 | 0.7 |
| 2 −2 3 | 2.6093 | 34.34 | 2 | 408.6 | 22.2 | 93.7 | 8.4 |
| 2 1 −4 | 2.5946 | 34.54 | 2 | 414.5 | 22.5 | 95.1 | 8.6 |
| 0 3 −4 | 2.5812 | 34.73 | 2 | 184.5 | 4.4 | 63.8 | 3.8 |
| −2 2 3 | 2.5787 | 34.76 | 2 | 244.9 | 7.8 | 32.8 | 1.0 |
| 1 2 3 | 2.5614 | 35.00 | 2 | 142.2 | 2.6 | 32.8 | 1.0 |
| 2 1 2 | 2.5597 | 35.03 | 2 | 253.6 | 8.2 | 23.2 | 0.5 |
| 0 3 2 | 2.5184 | 35.62 | 2 | 423.8 | 22.0 | 64.4 | 3.7 |
| −2 1 5 | 2.4305 | 36.96 | 2 | 250.2 | 7.1 | 53.8 | 2.4 |
| 2 0 4 | 2.4226 | 37.08 | 2 | 277.5 | 8.6 | 58.5 | 2.9 |
| 2 −2 4 | 2.4140 | 37.22 | 2 | 621.5 | 43.0 | 36.0 | 1.1 |
| 2 1 −5 | 2.4030 | 37.39 | 2 | 586.6 | 37.9 | 33.6 | 0.9 |
| 0 3 −5 | 2.3964 | 37.50 | 2 | 211.3 | 4.9 | 105.8 | 9.2 |
| −2 2 4 | 2.3818 | 37.74 | 2 | 198.6 | 4.3 | 118.5 | 11.4 |
| 0 0 7 | 2.3757 | 37.84 | 2 | 169.6 | 3.1 | 102.5 | 8.5 |
| 2 1 3 | 2.3661 | 38.00 | 2 | 180.5 | 3.5 | 123.0 | 12.1 |
| 0 3 3 | 2.3297 | 38.62 | 2 | 558.1 | 32.0 | 83.4 | 5.4 |
| 2 −1 5 | 2.2836 | 39.43 | 2 | 181.7 | 3.2 | 51.3 | 2.0 |
| 2 0 −6 | 2.2827 | 39.44 | 2 | 180.0 | 3.2 | 45.6 | 1.6 |
| 2 −2 5 | 2.2164 | 40.67 | 2 | 246.7 | 5.6 | 89.2 | 5.6 |
| 2 1 −6 | 2.2084 | 40.83 | 2 | 288.0 | 7.5 | 93.3 | 6.1 |
| 0 3 −6 | 2.2064 | 40.87 | 2 | 396.3 | 14.2 | 102.1 | 7.3 |
| −2 2 5 | 2.1852 | 41.28 | 2 | 308.3 | 8.4 | 34.0 | 0.8 |
| 2 1 4 | 2.1727 | 41.53 | 2 | 257.9 | 5.8 | 26.8 | 0.5 |
| 0 3 4 | 2.1415 | 42.16 | 2 | 292.0 | 7.2 | 48.9 | 1.6 |
| 0 2 6 | 2.1307 | 42.39 | 2 | 203.8 | 3.5 | 58.5 | 2.3 |
| 0 0 8 | 2.0787 | 43.50 | 2 | 218.5 | 3.8 | 98.9 | 6.1 |
| 2 −2 6 | 2.0296 | 44.61 | 2 | 318.6 | 7.5 | 127.1 | 9.7 |
| 2 1 −7 | 2.0238 | 44.74 | 2 | 263.8 | 5.1 | 114.2 | 7.8 |
| 0 3 5 | 1.9646 | 46.17 | 2 | 348.9 | 8.4 | 147.4 | 12.3 |
| 2 −4 3 | 1.9391 | 46.81 | 2 | 216.1 | 3.1 | 49.7 | 1.4 |
| 2 3 −4 | 1.9234 | 47.22 | 2 | 235.6 | 3.6 | 52.4 | 1.5 |
| 2 −2 7 | 1.8596 | 48.94 | 2 | 336.0 | 6.8 | 81.0 | 3.4 |
| 0 3 −8 | 1.8580 | 48.99 | 2 | 782.5 | 36.8 | 206.0 | 21.7 |
| 2 1 −8 | 1.8554 | 49.06 | 2 | 367.2 | 8.1 | 91.1 | 4.2 |
| −2 2 7 | 1.8338 | 49.68 | 2 | 800.8 | 37.4 | 250.5 | 31.4 |
| 2 1 6 | 1.8258 | 49.91 | 2 | 762.6 | 33.5 | 244.6 | 29.7 |
| −2 4 3 | 1.8153 | 50.22 | 2 | 213.5 | 2.6 | 36.2 | 0.6 |
| 0 3 6 | 1.8037 | 50.56 | 2 | 279.1 | 4.4 | 19.8 | 0.2 |
| 2 3 2 | 1.8008 | 50.65 | 2 | 238.0 | 3.2 | 42.3 | 0.9 |
| 2 −2 8 | 1.7079 | 53.62 | 2 | 387.6 | 7.4 | 135.5 | 8.1 |
| 2 1 −9 | 1.7049 | 53.72 | 2 | 391.7 | 7.5 | 140.0 | 8.6 |
| −4 1 1 | 1.6978 | 53.96 | 2 | 869.6 | 36.5 | 248.8 | 27.0 |
| −2 2 8 | 1.6850 | 54.41 | 2 | 279.6 | 3.7 | 71.6 | 2.2 |
| 2 1 7 | 1.6786 | 54.63 | 2 | 333.9 | 5.2 | 92.3 | 3.6 |
| 2 −5 1 | 1.6741 | 54.79 | 2 | 812.4 | 30.8 | 246.7 | 25.9 |
| 0 0 10 | 1.6630 | 55.19 | 2 | 196.4 | 1.8 | 97.5 | 4.0 |
| 2 −5 0 | 1.6614 | 55.24 | 2 | 226.3 | 2.3 | 93.4 | 3.7 |
| 2 4 −2 | 1.6605 | 55.28 | 2 | 745.3 | 25.4 | 232.2 | 22.6 |
| 2 −5 3 | 1.6494 | 55.68 | 2 | 80.0 | 0.3 | 81.9 | 2.8 |
| 2 4 −1 | 1.6479 | 55.74 | 2 | 245.2 | 2.7 | 104.9 | 4.6 |
| 2 4 −4 | 1.6368 | 56.15 | 2 | 96.3 | 0.4 | 90.8 | 3.4 |
| 0 3 −10 | 1.5755 | 58.54 | 2 | 252.2 | 2.6 | 146.9 | 8.3 |
| 2 −2 9 | 1.5738 | 58.61 | 2 | 451.4 | 8.2 | 156.9 | 9.4 |
| −4 1 5 | 1.5725 | 58.66 | 2 | 214.8 | 1.8 | 82.6 | 2.6 |
| 2 1 −10 | 1.5717 | 58.70 | 2 | 423.3 | 7.1 | 146.9 | 8.3 |
| 4 −1 3 | 1.5710 | 58.72 | 2 | 137.6 | 0.8 | 87.2 | 2.9 |
| −2 2 9 | 1.5537 | 59.44 | 2 | 150.4 | 0.9 | 134.0 | 6.7 |
| 2 1 8 | 1.5485 | 59.66 | 2 | 96.9 | 0.4 | 121.3 | 5.5 |
| −2 5 3 | 1.5393 | 60.06 | 2 | 140.4 | 0.7 | 104.8 | 4.1 |
| 0 3 8 | 1.5328 | 60.34 | 2 | 468.6 | 8.2 | 179.1 | 11.8 |
| 2 4 2 | 1.5280 | 60.55 | 2 | 61.7 | 0.1 | 101.5 | 3.8 |
| −4 1 6 | 1.5130 | 61.21 | 2 | 404.9 | 6.0 | 141.5 | 7.2 |
| 0 0 11 | 1.5118 | 61.26 | 2 | 588.5 | 12.6 | 42.4 | 0.6 |
| 4 −1 4 | 1.5114 | 61.28 | 2 | 454.1 | 7.5 | 140.5 | 7.1 |
| 2 −5 6 | 1.5111 | 61.30 | 2 | 494.3 | 8.8 | 132.2 | 6.3 |
| 2 4 −7 | 1.5018 | 61.71 | 2 | 446.2 | 7.1 | 120.8 | 5.2 |
| −2 5 4 | 1.4801 | 62.72 | 2 | 327.6 | 3.7 | 95.7 | 3.2 |
| 2 4 3 | 1.4699 | 63.21 | 2 | 352.8 | 4.2 | 87.6 | 2.6 |
| 4 −4 1 | 1.4637 | 63.51 | 2 | 534.8 | 9.6 | 138.3 | 6.5 |
| 2 −2 10 | 1.4558 | 63.89 | 2 | 328.2 | 3.6 | 49.2 | 0.8 |
| 2 1 −11 | 1.4542 | 63.97 | 2 | 317.0 | 3.3 | 61.9 | 1.3 |
| 4 2 −3 | 1.4518 | 64.09 | 2 | 477.1 | 7.5 | 137.1 | 6.3 |
| 2 −5 7 | 1.4496 | 64.20 | 2 | 459.8 | 6.9 | 82.0 | 2.3 |
| 4 −4 2 | 1.4487 | 64.24 | 2 | 395.9 | 5.1 | 149.1 | 7.4 |
| −4 1 7 | 1.4486 | 64.25 | 2 | 555.5 | 10.1 | 76.2 | 1.9 |
| 4 −1 5 | 1.4469 | 64.33 | 2 | 533.9 | 9.3 | 84.3 | 2.4 |
| 2 4 −8 | 1.4416 | 64.60 | 2 | 437.5 | 6.2 | 87.4 | 2.5 |
| 4 2 −4 | 1.4375 | 64.80 | 2 | 407.7 | 5.3 | 142.6 | 6.7 |
| 4 2 0 | 1.4295 | 65.21 | 2 | 36.0 | 0.0 | 92.0 | 2.8 |
| 0 6 −1 | 1.4264 | 65.37 | 2 | 289.4 | 2.6 | 82.3 | 2.2 |
| 0 3 9 | 1.4205 | 65.68 | 2 | 362.0 | 4.1 | 48.5 | 0.8 |
| −2 5 5 | 1.4169 | 65.86 | 2 | 596.2 | 11.0 | 142.2 | 6.5 |
| −4 4 3 | 1.4137 | 66.04 | 2 | 320.3 | 3.2 | 62.2 | 1.2 |
| 2 4 4 | 1.4079 | 66.34 | 2 | 539.8 | 8.9 | 145.8 | 6.8 |
| 0 6 0 | 1.4074 | 66.37 | 2 | 489.6 | 7.3 | 161.0 | 8.3 |
| 4 2 1 | 1.4019 | 66.66 | 2 | 294.3 | 2.6 | 48.0 | 0.7 |
| 0 6 −5 | 1.3999 | 66.77 | 2 | 318.9 | 3.1 | 104.8 | 3.5 |
| 4 −4 4 | 1.3901 | 67.30 | 2 | 156.4 | 0.7 | 106.5 | 3.6 |
| 0 0 12 | 1.3858 | 67.54 | 2 | 309.3 | 2.8 | 66.5 | 1.4 |
| 2 −5 8 | 1.3854 | 67.56 | 2 | 97.3 | 0.3 | 113.6 | 4.0 |
| −4 1 8 | 1.3822 | 67.74 | 2 | 103.0 | 0.3 | 105.1 | 3.4 |
| 4 −1 6 | 1.3804 | 67.84 | 2 | 120.9 | 0.4 | 93.1 | 2.7 |
| 2 4 −9 | 1.3785 | 67.95 | 2 | 88.3 | 0.2 | 112.8 | 3.9 |
| −4 4 4 | 1.3777 | 67.99 | 2 | 410.5 | 4.9 | 76.0 | 1.8 |
| 0 6 −6 | 1.3696 | 68.45 | 2 | 375.8 | 4.0 | 17.5 | 0.1 |
| 4 2 2 | 1.3666 | 68.62 | 2 | 433.9 | 5.3 | 75.6 | 1.7 |
| 0 3 −12 | 1.3546 | 69.31 | 2 | 324.8 | 2.9 | 45.7 | 0.6 |
| 2 −2 11 | 1.3519 | 69.47 | 2 | 260.9 | 1.9 | 141.5 | 6.0 |
| 2 1 −12 | 1.3507 | 69.54 | 2 | 285.2 | 2.2 | 138.9 | 5.8 |
| 0 6 2 | 1.3443 | 69.92 | 2 | 86.6 | 0.2 | 101.6 | 3.1 |

### Ordering F3-12

DFT's static cell, in P1, has a = 6.788, b = 8.754 and c = 16.865 Å, with α = 98.1°, β = 95.6° and γ = 101.8°. The thermal strain comes from the learned potential's phonons in twelve strained cells. To first order it is the elastic compliance times Σ E·γ/V, where E is a mode's energy with its zero-point part, γ its Grüneisen tensor and V the volume. At 300 K that gives 0.28%, 0.43% and 0.20% along a, b and c. The cell then has a = 6.807, b = 8.792 and c = 16.899 Å, with α = 98.6°, β = 95.3° and γ = 101.7°, which is 0.9% larger in volume. The fractional coordinates are left as DFT's.

#### Thermal motion

An atom of mass m has U = Σ E·e·e*/(m·ω²), averaged over the mesh's wave vectors and summed over the branches, where E is a mode's energy with its zero-point part and e the atom's part of its eigenvector. These come from the learned potential's harmonic phonons, on a mesh of 10×8×4. A finite mesh misses a little of the longest waves' motion. At 300 K the distinct sites have the following, in Å², with B = 8π²U for the mean.

| Element and Wyckoff letter | x | y | z | Least U | Middle | Greatest | Mean U | B |
| --- | --- | --- | --- | --- | --- | --- | --- | --- |
| H a | 0.5420 | 0.9432 | 0.1344 | 0.0186 | 0.0290 | 0.0368 | 0.0281 | 2.22 |
| H a | 0.8190 | 0.2233 | 0.0010 | 0.0169 | 0.0306 | 0.0355 | 0.0277 | 2.19 |
| H a | 0.1367 | 0.4979 | 0.0167 | 0.0200 | 0.0386 | 0.0402 | 0.0329 | 2.60 |
| H a | 0.0134 | 0.9439 | 0.1344 | 0.0186 | 0.0288 | 0.0370 | 0.0281 | 2.22 |
| H a | 0.3156 | 0.2293 | 0.0022 | 0.0191 | 0.0335 | 0.0386 | 0.0304 | 2.40 |
| H a | 0.6396 | 0.4978 | 0.0149 | 0.0199 | 0.0380 | 0.0390 | 0.0323 | 2.55 |
| N a | 0.4987 | 0.8628 | 0.0816 | 0.0096 | 0.0109 | 0.0152 | 0.0119 | 0.94 |
| N a | 0.5094 | 0.3538 | 0.6341 | 0.0072 | 0.0074 | 0.0097 | 0.0081 | 0.64 |
| N a | 0.6703 | 0.1902 | 0.4610 | 0.0087 | 0.0091 | 0.0112 | 0.0097 | 0.76 |
| N a | 0.8454 | 0.6903 | 0.6373 | 0.0075 | 0.0080 | 0.0098 | 0.0084 | 0.67 |
| N a | 0.8182 | 0.1776 | 0.0539 | 0.0095 | 0.0102 | 0.0128 | 0.0109 | 0.86 |
| N a | 0.5071 | 0.5274 | 0.4689 | 0.0080 | 0.0086 | 0.0104 | 0.0090 | 0.71 |
| N a | 0.1766 | 0.0209 | 0.6321 | 0.0065 | 0.0075 | 0.0089 | 0.0077 | 0.60 |
| N a | 0.1559 | 0.5154 | 0.0788 | 0.0101 | 0.0123 | 0.0155 | 0.0126 | 1.00 |
| N a | 0.8458 | 0.8569 | 0.4663 | 0.0072 | 0.0076 | 0.0098 | 0.0082 | 0.65 |
| N a | 0.9890 | 0.8629 | 0.0819 | 0.0094 | 0.0109 | 0.0155 | 0.0119 | 0.94 |
| N a | 0.0060 | 0.3503 | 0.6338 | 0.0069 | 0.0070 | 0.0087 | 0.0075 | 0.59 |
| N a | 0.1727 | 0.1927 | 0.4625 | 0.0071 | 0.0077 | 0.0100 | 0.0083 | 0.65 |
| N a | 0.3397 | 0.6850 | 0.6371 | 0.0081 | 0.0089 | 0.0123 | 0.0098 | 0.77 |
| N a | 0.3172 | 0.1857 | 0.0557 | 0.0097 | 0.0113 | 0.0149 | 0.0120 | 0.95 |
| N a | 0.0099 | 0.5273 | 0.4689 | 0.0072 | 0.0080 | 0.0098 | 0.0083 | 0.66 |
| N a | 0.6720 | 0.0203 | 0.6294 | 0.0072 | 0.0079 | 0.0111 | 0.0087 | 0.69 |
| N a | 0.6585 | 0.5139 | 0.0770 | 0.0101 | 0.0119 | 0.0156 | 0.0126 | 0.99 |
| N a | 0.3428 | 0.8536 | 0.4658 | 0.0075 | 0.0086 | 0.0109 | 0.0090 | 0.71 |
| Mn a | 0.4692 | 0.3145 | 0.5082 | 0.0072 | 0.0092 | 0.0108 | 0.0091 | 0.72 |
| Mn a | 0.1414 | 0.8097 | 0.6830 | 0.0072 | 0.0085 | 0.0120 | 0.0093 | 0.73 |
| Mn a | 0.2488 | 0.9361 | 0.0250 | 0.0091 | 0.0121 | 0.0159 | 0.0124 | 0.98 |
| Mn a | 0.3049 | 0.6478 | 0.5138 | 0.0076 | 0.0087 | 0.0117 | 0.0093 | 0.74 |
| Mn a | 0.6307 | 0.9812 | 0.5042 | 0.0074 | 0.0089 | 0.0119 | 0.0094 | 0.74 |
| Mn a | 0.6257 | 0.8095 | 0.6708 | 0.0074 | 0.0091 | 0.0193 | 0.0119 | 0.94 |
| Sn a | 0.0116 | 0.1691 | 0.8589 | 0.0108 | 0.0271 | 0.0361 | 0.0247 | 1.95 |
| Sn a | 0.7437 | 0.9241 | 0.0137 | 0.0084 | 0.0097 | 0.0114 | 0.0098 | 0.78 |
| Sn a | 0.2979 | 0.8018 | 0.3341 | 0.0106 | 0.0151 | 0.0194 | 0.0150 | 1.19 |
| Sn a | 0.9634 | 0.1352 | 0.6876 | 0.0058 | 0.0068 | 0.0087 | 0.0071 | 0.56 |
| Sn a | 0.7966 | 0.6471 | 0.5121 | 0.0061 | 0.0068 | 0.0087 | 0.0072 | 0.57 |
| Sn a | 0.8828 | 0.5500 | 0.8651 | 0.0119 | 0.0237 | 0.0297 | 0.0218 | 1.72 |
| Sn a | 0.1162 | 0.2891 | 0.1289 | 0.0086 | 0.0111 | 0.0126 | 0.0108 | 0.85 |
| Sn a | 0.1355 | 0.1650 | 0.3260 | 0.0109 | 0.0171 | 0.0196 | 0.0159 | 1.25 |
| Sn a | 0.8039 | 0.4865 | 0.6914 | 0.0063 | 0.0066 | 0.0088 | 0.0072 | 0.57 |
| Sn a | 0.1415 | 0.9796 | 0.5056 | 0.0060 | 0.0066 | 0.0085 | 0.0070 | 0.55 |
| Sn a | 0.2087 | 0.8779 | 0.8556 | 0.0130 | 0.0250 | 0.0307 | 0.0229 | 1.81 |
| Sn a | 0.9557 | 0.6509 | 0.1400 | 0.0091 | 0.0104 | 0.0127 | 0.0107 | 0.85 |
| Sn a | 0.4657 | 0.4895 | 0.3375 | 0.0103 | 0.0155 | 0.0162 | 0.0140 | 1.11 |
| Sn a | 0.9597 | 0.3100 | 0.5064 | 0.0058 | 0.0075 | 0.0083 | 0.0072 | 0.57 |
| Sn a | 0.5533 | 0.2152 | 0.8615 | 0.0106 | 0.0227 | 0.0293 | 0.0209 | 1.65 |
| Sn a | 0.7930 | 0.8030 | 0.3302 | 0.0102 | 0.0145 | 0.0232 | 0.0160 | 1.26 |
| Sn a | 0.4747 | 0.1429 | 0.6884 | 0.0058 | 0.0067 | 0.0089 | 0.0071 | 0.56 |
| Sn a | 0.3366 | 0.5012 | 0.8659 | 0.0125 | 0.0215 | 0.0258 | 0.0199 | 1.57 |
| Sn a | 0.6105 | 0.2882 | 0.1271 | 0.0088 | 0.0112 | 0.0131 | 0.0110 | 0.87 |
| Sn a | 0.6302 | 0.1604 | 0.3295 | 0.0109 | 0.0173 | 0.0191 | 0.0158 | 1.24 |
| Sn a | 0.3089 | 0.4849 | 0.6916 | 0.0062 | 0.0068 | 0.0094 | 0.0075 | 0.59 |
| Sn a | 0.6418 | 0.8197 | 0.8437 | 0.0118 | 0.0404 | 0.0506 | 0.0343 | 2.71 |
| Sn a | 0.4590 | 0.6503 | 0.1394 | 0.0091 | 0.0103 | 0.0135 | 0.0110 | 0.87 |
| Sn a | 0.9629 | 0.4878 | 0.3333 | 0.0105 | 0.0146 | 0.0172 | 0.0141 | 1.11 |

| T (K) | Mean U of H | Mean U of N | Mean U of Mn | Mean U of Sn |
| --- | --- | --- | --- | --- |
| 0 | 0.0184 | 0.0032 | 0.0022 | 0.0018 |
| 100 | 0.0208 | 0.0047 | 0.0040 | 0.0050 |
| 200 | 0.0250 | 0.0071 | 0.0070 | 0.0095 |
| 300 | 0.0299 | 0.0097 | 0.0102 | 0.0141 |
| 400 | 0.0354 | 0.0124 | 0.0135 | 0.0188 |
| 600 | 0.0476 | 0.0181 | 0.0201 | 0.0281 |
| 900 | 0.0671 | 0.0268 | 0.0300 | 0.0420 |

#### The strongest X-ray line, worked through

For 0 0 6, d = 2.7621 Å, so 2θ = 32.39° and sin θ/λ = 0.1810 per Å. Each element's sum is over its atoms in the calculated cell of 54, and holds their phases and thermal factors.

| Element | f (electrons) | Sum, real part | Imaginary part |
| --- | --- | --- | --- |
| H | 0.62 | 4.106 | −0.587 |
| N | 4.87 | −1.226 | −8.875 |
| Mn | 19.66 | 5.024 | 2.415 |
| Sn | 41.43 | 16.399 | 4.970 |

Adding f times each sum gives |F| = 802.6 electrons. The line's strength is |F|² times the number of equivalent reflections, 2, times the Lorentz and polarisation factor (1 + cos²2θ)/(sin²θ·cos θ) = 22.9. Neutrons have the same form without the factor 1 + cos²2θ.

#### Lines

From 2θ = 3.1° to 70°, 262 distinct reflections reach 1% of the strongest for X-rays or for neutrons. These are the 150 strongest. Reflections that overlap are listed apart.

| h k l | d (Å) | 2θ (°) | Equivalents | X-ray F (electrons) | X-ray strength (strongest = 100) | Neutron F (fm) | Neutron strength (strongest = 100) |
| --- | --- | --- | --- | --- | --- | --- | --- |
| 0 0 1 | 16.5727 | 5.33 | 2 | 112.8 | 79.4 | 51.2 | 100.0 |
| 0 1 0 | 8.4795 | 10.42 | 2 | 52.8 | 4.5 | 21.6 | 4.7 |
| 0 0 2 | 8.2864 | 10.67 | 2 | 91.9 | 13.1 | 47.2 | 21.3 |
| 0 1 1 | 7.0692 | 12.51 | 2 | 77.2 | 6.7 | 22.0 | 3.4 |
| 1 0 0 | 6.6118 | 13.38 | 2 | 43.1 | 1.8 | 22.3 | 3.0 |
| 0 1 −2 | 6.5167 | 13.58 | 2 | 112.1 | 11.9 | 31.7 | 6.0 |
| 0 0 3 | 5.5242 | 16.03 | 2 | 94.5 | 6.0 | 52.1 | 11.6 |
| 0 1 2 | 5.4721 | 16.18 | 2 | 100.7 | 6.7 | 31.8 | 4.2 |
| 0 1 −3 | 5.0450 | 17.57 | 2 | 117.0 | 7.7 | 32.7 | 3.8 |
| 0 2 −1 | 4.2895 | 20.69 | 2 | 89.2 | 3.2 | 32.5 | 2.7 |
| 0 0 4 | 4.1432 | 21.43 | 2 | 336.5 | 42.1 | 99.7 | 24.1 |
| 0 2 −2 | 4.0707 | 21.82 | 2 | 96.5 | 3.3 | 16.6 | 0.6 |
| 0 1 −4 | 4.0059 | 22.17 | 2 | 127.7 | 5.6 | 28.8 | 1.9 |
| 1 1 −3 | 3.9826 | 22.30 | 2 | 85.9 | 2.5 | 29.9 | 2.0 |
| 0 2 1 | 3.9468 | 22.51 | 2 | 159.7 | 8.6 | 33.2 | 2.4 |
| 0 2 −3 | 3.6854 | 24.13 | 2 | 127.0 | 4.7 | 32.2 | 2.0 |
| 0 2 2 | 3.5346 | 25.18 | 2 | 139.2 | 5.1 | 23.7 | 1.0 |
| 0 1 4 | 3.4919 | 25.49 | 2 | 190.8 | 9.4 | 44.5 | 3.4 |
| 1 2 −1 | 3.3225 | 26.81 | 2 | 115.2 | 3.1 | 20.7 | 0.7 |
| 0 0 5 | 3.3145 | 26.88 | 2 | 619.2 | 88.7 | 161.2 | 40.7 |
| 0 1 −5 | 3.2858 | 27.12 | 2 | 273.4 | 17.0 | 61.0 | 5.7 |
| 1 2 0 | 3.2583 | 27.35 | 2 | 115.9 | 3.0 | 15.3 | 0.4 |
| 1 2 −2 | 3.2570 | 27.36 | 2 | 108.6 | 2.6 | 14.9 | 0.3 |
| 2 0 1 | 3.1657 | 28.17 | 2 | 115.5 | 2.8 | 20.4 | 0.6 |
| −2 1 2 | 3.1634 | 28.19 | 2 | 139.4 | 4.1 | 24.1 | 0.8 |
| 0 2 3 | 3.1133 | 28.65 | 2 | 156.0 | 4.9 | 19.7 | 0.5 |
| 1 2 −3 | 3.0827 | 28.94 | 2 | 151.5 | 4.5 | 36.3 | 1.8 |
| 2 −1 2 | 3.0339 | 29.42 | 2 | 130.3 | 3.2 | 27.4 | 1.0 |
| 2 0 −3 | 3.0104 | 29.65 | 2 | 156.5 | 4.6 | 33.9 | 1.5 |
| 2 0 2 | 2.9444 | 30.33 | 2 | 120.1 | 2.6 | 19.4 | 0.5 |
| 2 −2 0 | 2.9391 | 30.39 | 2 | 424.1 | 32.0 | 11.9 | 0.2 |
| −2 1 3 | 2.9367 | 30.41 | 2 | 131.0 | 3.1 | 22.9 | 0.7 |
| 2 1 −1 | 2.9157 | 30.64 | 2 | 391.8 | 26.9 | 14.8 | 0.3 |
| 2 −2 1 | 2.8974 | 30.84 | 2 | 359.6 | 22.3 | 86.3 | 9.0 |
| −2 2 1 | 2.8905 | 30.91 | 2 | 648.9 | 72.3 | 123.8 | 18.4 |
| 2 1 0 | 2.8737 | 31.10 | 2 | 639.7 | 69.4 | 125.4 | 18.7 |
| 0 3 −1 | 2.8698 | 31.14 | 2 | 352.0 | 20.9 | 46.5 | 2.6 |
| 2 1 −2 | 2.8694 | 31.14 | 2 | 330.6 | 18.5 | 83.7 | 8.3 |
| 0 2 −5 | 2.8626 | 31.22 | 2 | 211.4 | 7.5 | 28.4 | 0.9 |
| 0 3 −2 | 2.8289 | 31.60 | 2 | 736.7 | 88.8 | 141.0 | 22.9 |
| 0 3 0 | 2.8265 | 31.63 | 2 | 351.6 | 20.2 | 97.2 | 10.9 |
| 2 −2 2 | 2.7761 | 32.22 | 2 | 150.6 | 3.6 | 83.9 | 7.8 |
| −2 2 2 | 2.7640 | 32.36 | 2 | 647.7 | 65.2 | 182.7 | 36.8 |
| 0 0 6 | 2.7621 | 32.39 | 2 | 802.6 | 100.0 | 81.7 | 7.3 |
| 2 1 1 | 2.7541 | 32.48 | 2 | 649.8 | 65.1 | 178.1 | 34.7 |
| 2 1 −3 | 2.7467 | 32.57 | 2 | 122.0 | 2.3 | 85.2 | 7.9 |
| 0 2 4 | 2.7361 | 32.70 | 2 | 249.7 | 9.5 | 40.1 | 1.7 |
| 0 3 −3 | 2.7138 | 32.98 | 2 | 544.4 | 44.2 | 162.1 | 28.0 |
| 0 3 1 | 2.7097 | 33.03 | 2 | 10.2 | 0.0 | 71.0 | 5.4 |
| 2 0 3 | 2.6900 | 33.28 | 2 | 154.5 | 3.5 | 26.7 | 0.7 |
| −2 1 4 | 2.6797 | 33.41 | 2 | 156.8 | 3.6 | 26.1 | 0.7 |
| 2 −2 3 | 2.6022 | 34.44 | 2 | 396.6 | 21.4 | 92.3 | 8.4 |
| 1 2 3 | 2.5933 | 34.56 | 2 | 140.1 | 2.6 | 33.4 | 1.1 |
| −2 2 3 | 2.5873 | 34.64 | 2 | 239.8 | 7.7 | 37.3 | 1.4 |
| 2 1 2 | 2.5832 | 34.70 | 2 | 211.7 | 6.0 | 38.5 | 1.4 |
| 2 1 −4 | 2.5740 | 34.83 | 2 | 393.7 | 20.5 | 88.7 | 7.6 |
| 0 3 −4 | 2.5492 | 35.18 | 2 | 220.1 | 6.3 | 49.2 | 2.3 |
| 0 3 2 | 2.5441 | 35.25 | 2 | 448.4 | 26.0 | 70.3 | 4.7 |
| 2 −1 4 | 2.5262 | 35.51 | 2 | 171.8 | 3.8 | 35.1 | 1.1 |
| 0 2 −6 | 2.5225 | 35.56 | 2 | 155.6 | 3.1 | 5.8 | 0.0 |
| 2 0 4 | 2.4374 | 36.85 | 2 | 265.5 | 8.3 | 44.2 | 1.7 |
| −2 1 5 | 2.4264 | 37.02 | 2 | 236.8 | 6.5 | 39.3 | 1.3 |
| 2 −2 4 | 2.4050 | 37.36 | 2 | 630.5 | 45.2 | 36.8 | 1.1 |
| −2 2 4 | 2.3894 | 37.61 | 2 | 198.7 | 4.4 | 112.2 | 10.5 |
| 2 1 3 | 2.3893 | 37.62 | 2 | 167.1 | 3.1 | 111.3 | 10.4 |
| 2 1 −5 | 2.3796 | 37.78 | 2 | 626.0 | 43.5 | 39.4 | 1.3 |
| 0 0 7 | 2.3675 | 37.97 | 2 | 161.1 | 2.8 | 106.0 | 9.2 |
| 0 3 −5 | 2.3619 | 38.07 | 2 | 239.8 | 6.3 | 118.2 | 11.4 |
| 0 3 3 | 2.3564 | 38.16 | 2 | 519.4 | 29.3 | 77.4 | 4.9 |
| 2 −1 5 | 2.2843 | 39.41 | 2 | 168.9 | 2.9 | 37.9 | 1.1 |
| 2 0 −6 | 2.2661 | 39.74 | 2 | 157.2 | 2.4 | 32.2 | 0.8 |
| 2 −2 5 | 2.2066 | 40.86 | 2 | 231.6 | 5.0 | 90.4 | 5.9 |
| 2 1 4 | 2.1939 | 41.11 | 2 | 287.6 | 7.6 | 50.6 | 1.8 |
| −2 2 5 | 2.1916 | 41.16 | 2 | 313.5 | 9.0 | 43.8 | 1.4 |
| 2 1 −6 | 2.1845 | 41.30 | 2 | 232.0 | 4.9 | 89.8 | 5.7 |
| 0 3 −6 | 2.1722 | 41.54 | 2 | 332.0 | 9.9 | 86.3 | 5.2 |
| 0 3 4 | 2.1669 | 41.65 | 2 | 333.7 | 9.9 | 67.4 | 3.2 |
| 0 2 6 | 2.1504 | 41.98 | 2 | 175.7 | 2.7 | 47.8 | 1.6 |
| 0 0 8 | 2.0716 | 43.66 | 2 | 234.4 | 4.4 | 103.8 | 6.9 |
| 2 −2 6 | 2.0197 | 44.84 | 2 | 317.7 | 7.6 | 128.1 | 10.0 |
| 2 1 −7 | 2.0009 | 45.29 | 2 | 312.3 | 7.2 | 130.0 | 10.2 |
| 0 3 5 | 1.9876 | 45.60 | 2 | 265.0 | 5.1 | 139.6 | 11.6 |
| 2 3 −4 | 1.9108 | 47.55 | 2 | 193.7 | 2.5 | 36.6 | 0.7 |
| 2 −2 7 | 1.8500 | 49.21 | 2 | 336.8 | 6.9 | 86.0 | 3.9 |
| 2 1 6 | 1.8418 | 49.45 | 2 | 771.3 | 36.1 | 247.3 | 31.7 |
| −2 2 7 | 1.8376 | 49.57 | 2 | 799.9 | 38.6 | 252.2 | 32.8 |
| 2 1 −8 | 1.8340 | 49.67 | 2 | 334.4 | 6.7 | 83.7 | 3.6 |
| 0 3 −8 | 1.8285 | 49.83 | 2 | 774.2 | 35.7 | 220.1 | 24.8 |
| 0 3 6 | 1.8240 | 49.96 | 2 | 357.5 | 7.6 | 41.2 | 0.9 |
| −4 1 1 | 1.7016 | 53.83 | 2 | 882.2 | 38.9 | 250.8 | 28.3 |
| 2 −2 8 | 1.6988 | 53.93 | 2 | 377.5 | 7.1 | 129.8 | 7.6 |
| 2 1 7 | 1.6922 | 54.16 | 2 | 289.2 | 4.1 | 68.6 | 2.1 |
| −2 2 8 | 1.6878 | 54.31 | 2 | 264.6 | 3.4 | 65.4 | 1.9 |
| 2 1 −9 | 1.6853 | 54.40 | 2 | 359.1 | 6.3 | 125.6 | 7.0 |
| 0 3 −9 | 1.6817 | 54.52 | 2 | 258.8 | 3.2 | 59.0 | 1.5 |
| 0 3 7 | 1.6777 | 54.66 | 2 | 262.9 | 3.3 | 60.3 | 1.6 |
| 2 −5 1 | 1.6743 | 54.78 | 2 | 824.0 | 32.6 | 254.4 | 28.3 |
| 2 −5 0 | 1.6649 | 55.12 | 2 | 237.4 | 2.7 | 75.8 | 2.5 |
| 2 4 −2 | 1.6613 | 55.25 | 2 | 777.6 | 28.5 | 247.8 | 26.5 |
| 0 0 10 | 1.6573 | 55.39 | 2 | 183.6 | 1.6 | 93.7 | 3.8 |
| 2 4 0 | 1.6292 | 56.43 | 2 | 59.0 | 0.2 | 77.8 | 2.5 |
| 4 −1 3 | 1.5777 | 58.45 | 2 | 170.7 | 1.2 | 79.1 | 2.5 |
| −4 1 5 | 1.5704 | 58.75 | 2 | 196.0 | 1.6 | 88.6 | 3.1 |
| 2 −2 9 | 1.5653 | 58.96 | 2 | 452.1 | 8.3 | 159.9 | 10.0 |
| 2 1 8 | 1.5600 | 59.18 | 2 | 166.6 | 1.1 | 137.0 | 7.3 |
| −2 2 9 | 1.5556 | 59.36 | 2 | 170.5 | 1.2 | 134.1 | 6.9 |
| 2 1 −10 | 1.5539 | 59.44 | 2 | 447.1 | 8.0 | 161.4 | 10.0 |
| 0 3 −10 | 1.5515 | 59.53 | 2 | 183.2 | 1.3 | 135.0 | 7.0 |
| −2 5 3 | 1.5494 | 59.62 | 2 | 189.6 | 1.4 | 97.8 | 3.7 |
| 0 3 8 | 1.5481 | 59.68 | 2 | 445.4 | 7.8 | 176.7 | 12.0 |
| 2 4 2 | 1.5425 | 59.92 | 2 | 141.3 | 0.8 | 90.1 | 3.1 |
| 4 −1 4 | 1.5178 | 61.00 | 2 | 442.1 | 7.4 | 145.2 | 7.8 |
| −4 1 6 | 1.5098 | 61.35 | 2 | 420.5 | 6.6 | 143.3 | 7.5 |
| 0 0 11 | 1.5066 | 61.50 | 2 | 573.0 | 12.1 | 43.4 | 0.7 |
| 2 −5 6 | 1.4977 | 61.91 | 2 | 521.1 | 9.9 | 141.9 | 7.3 |
| −2 5 4 | 1.4912 | 62.20 | 2 | 293.9 | 3.1 | 108.3 | 4.2 |
| 2 4 3 | 1.4858 | 62.46 | 2 | 327.1 | 3.8 | 108.8 | 4.2 |
| 2 4 −7 | 1.4845 | 62.51 | 2 | 486.4 | 8.4 | 133.2 | 6.3 |
| 4 −4 1 | 1.4647 | 63.46 | 2 | 535.1 | 9.9 | 135.3 | 6.4 |
| −4 4 1 | 1.4629 | 63.54 | 2 | 237.6 | 1.9 | 89.2 | 2.8 |
| 0 2 10 | 1.4603 | 63.67 | 2 | 185.9 | 1.2 | 86.8 | 2.6 |
| 4 −1 5 | 1.4530 | 64.03 | 2 | 530.6 | 9.5 | 77.2 | 2.1 |
| 4 2 −3 | 1.4517 | 64.10 | 2 | 449.0 | 6.8 | 120.1 | 5.0 |
| 4 −4 2 | 1.4487 | 64.24 | 2 | 387.2 | 5.0 | 149.8 | 7.7 |
| 2 −2 10 | 1.4479 | 64.28 | 2 | 323.5 | 3.5 | 47.0 | 0.8 |
| −4 1 7 | 1.4446 | 64.45 | 2 | 564.4 | 10.6 | 81.2 | 2.3 |
| 2 1 −11 | 1.4381 | 64.77 | 2 | 331.1 | 3.6 | 44.1 | 0.7 |
| 2 −5 7 | 1.4352 | 64.92 | 2 | 448.7 | 6.6 | 73.0 | 1.8 |
| 4 2 −4 | 1.4347 | 64.95 | 2 | 447.5 | 6.6 | 157.0 | 8.3 |
| 0 3 9 | 1.4336 | 65.00 | 2 | 319.9 | 3.4 | 37.5 | 0.5 |
| 0 6 −1 | 1.4292 | 65.23 | 2 | 298.7 | 2.9 | 65.1 | 1.4 |
| −2 5 5 | 1.4284 | 65.27 | 2 | 588.3 | 11.2 | 125.4 | 5.3 |
| 2 4 4 | 1.4243 | 65.48 | 2 | 530.6 | 9.1 | 119.7 | 4.8 |
| 2 4 −8 | 1.4230 | 65.55 | 2 | 440.2 | 6.2 | 76.5 | 2.0 |
| −4 4 3 | 1.4177 | 65.82 | 2 | 326.5 | 3.4 | 65.6 | 1.4 |
| 0 6 0 | 1.4133 | 66.06 | 2 | 490.6 | 7.6 | 176.7 | 10.3 |
| 4 2 1 | 1.4111 | 66.17 | 2 | 320.4 | 3.2 | 59.6 | 1.2 |
| 0 6 −5 | 1.3896 | 67.33 | 2 | 311.9 | 3.0 | 96.0 | 3.0 |
| 4 −4 4 | 1.3880 | 67.42 | 2 | 170.2 | 0.9 | 108.9 | 3.8 |
| 4 −1 6 | 1.3860 | 67.53 | 2 | 93.1 | 0.3 | 105.3 | 3.6 |
| −4 4 4 | 1.3820 | 67.75 | 2 | 394.0 | 4.7 | 76.4 | 1.9 |
| 0 0 12 | 1.3811 | 67.80 | 2 | 291.6 | 2.5 | 71.7 | 1.6 |
| −4 1 8 | 1.3775 | 68.00 | 2 | 103.7 | 0.3 | 97.2 | 3.0 |
| 4 2 2 | 1.3771 | 68.03 | 2 | 404.6 | 4.9 | 65.5 | 1.4 |
| 4 2 −6 | 1.3733 | 68.24 | 2 | 133.1 | 0.5 | 107.7 | 3.7 |
| 2 −5 8 | 1.3705 | 68.40 | 2 | 147.9 | 0.6 | 116.6 | 4.3 |
| 2 4 −9 | 1.3592 | 69.04 | 2 | 108.6 | 0.3 | 114.3 | 4.1 |
| 0 6 −6 | 1.3569 | 69.18 | 2 | 428.6 | 5.3 | 18.5 | 0.1 |
| 0 6 2 | 1.3548 | 69.30 | 2 | 68.0 | 0.1 | 97.5 | 2.9 |
| 2 −2 11 | 1.3445 | 69.91 | 2 | 239.1 | 1.6 | 136.4 | 5.7 |

### Limits

As a test, six supercells were drawn from the harmonic phonons' own distribution of displacements, with zero-point motion. This is the rms force that the harmonic constants miss in them, as a share of the whole, at the first of 100, 300 and 600 K where it passes 40%. The test's supercell is smaller than the phonons', and has harmonic constants of its own. A large share need not shift an element's mean frequency much.

| T (K) | All atoms of ordering F3-4 | H | N | Mn | Sn |
| --- | --- | --- | --- | --- | --- |
| 100 | 41% | 46% | 41% | 19% | 20% |

| T (K) | All atoms of ordering F3-12 | H | N | Mn | Sn |
| --- | --- | --- | --- | --- | --- |
| 100 | 40% | 45% | 40% | 19% | 20% |

Texture, absorption, anomalous scattering and diffuse scattering are left out. Each ordering is periodic, so lines that come only from its order would be weaker, broader or absent in a disordered sample. The neutron pattern is the nuclei's alone, with no magnetic lines. With the force constants interpolated between the supercell's own wave vectors, ordering F3-4 has imaginary modes down to 0.54i THz, which are left out of any sum that meets them. At q = (0, 1/2, 0) in the conventional cell's reciprocal axes, interpolation gives 0.54i THz, and a supercell that holds that wave vector gives 0.52i THz. So the structure may distort when cold, and values that hang on the lowest modes are unsure. With the force constants interpolated between the supercell's own wave vectors, ordering F3-12 has imaginary modes down to 0.36i THz, which are left out of any sum that meets them. At q = (−1/21, −3/7, −8/21) in the conventional cell's reciprocal axes, interpolation gives 0.36i THz, and a supercell that holds that wave vector gives 0.34i THz. So the structure may distort when cold, and values that hang on the lowest modes are unsure. In ordering F3-4 41% of the rms force at 100 K isn't harmonic, so its values at that temperature and above are rough. In ordering F3-12 40% of the rms force at 100 K isn't harmonic, so its values at that temperature and above are rough. No separate long-range electric term is added to the phonons, so the splitting of longitudinal from transverse optical modes is missing at Γ and rough near it. Ordinary hydrogen gives neutrons a large incoherent background, and the deuteride's strengths would differ. Fluorescence from Mn would raise the background at this wavelength (copper Kα₁).

DFT did not finish relaxing ordering F3-4, so its peaks' angles, and their shifts in the learned potential's cell, are for a cell that isn't at DFT's minimum.

## Local structure and the atoms' vibrations of polymorph F3

The phonons here are calculated in the learned interatomic potential that was used for the structure search.

Total scattering and X-ray absorption fine structure see distances between atoms, blurred by vibration. Neighbours tend to move together, so the blur is less than their separate motions would give. For two atoms joined by the unit vector d, the mean square relative displacement is σ² = d·U₁·d + d·U₂·d − 2⟨(d·u₁)(d·u₂)⟩, where U is an atom's own mean square displacement and the last term is summed over all the phonons with their phases.

Polymorph F3 is an ensemble of orderings. This covers ordering F3-4 (P1, 54 atoms) and ordering F3-12 (P1, 54 atoms), which stand for 73% and 27% of its weight at 300 K, each for itself and for any uncalculated orderings that are assigned to it.

### Ordering F3-4

The phonons are the learned potential's, from a supercell of 2430 atoms and a mesh of 10×8×4 wave vectors. Distances are those of its static structure, with no thermal expansion.

#### Near contacts

Each row is a set of contacts that symmetry makes equal, in the first shell of its two elements. Two elements are listed if their shortest distance is within 1.25 times the larger of their nearest-neighbour distances. A shell ends at the widest gap in their distances that begins within 1.35 times the shortest. σ² is in Å². The last column is the share of the two atoms' separate motion at 300 K that their moving together removes.

| Pair | Length (Å) | In the primitive cell | σ² at 20 K | σ² at 100 K | σ² at 200 K | σ² at 300 K | σ² at 450 K | σ² at 600 K | Correlation |
| --- | --- | --- | --- | --- | --- | --- | --- | --- | --- |
| H–N | 1.027 | 1 | 0.0054 | 0.0054 | 0.0054 | 0.0054 | 0.0054 | 0.0054 | 85% |
| H–N | 1.028 | 1 | 0.0054 | 0.0054 | 0.0054 | 0.0054 | 0.0054 | 0.0054 | 85% |
| H–N | 1.028 | 1 | 0.0054 | 0.0054 | 0.0054 | 0.0054 | 0.0054 | 0.0054 | 85% |
| H–N | 1.029 | 1 | 0.0054 | 0.0054 | 0.0054 | 0.0054 | 0.0054 | 0.0054 | 83% |
| H–N | 1.030 | 1 | 0.0054 | 0.0054 | 0.0054 | 0.0054 | 0.0054 | 0.0054 | 84% |
| H–N | 1.030 | 1 | 0.0054 | 0.0054 | 0.0054 | 0.0054 | 0.0054 | 0.0054 | 84% |
| Sn–H | 2.522 | 1 | 0.0156 | 0.0157 | 0.0161 | 0.0170 | 0.0191 | 0.0218 | 55% |
| Sn–H | 2.524 | 1 | 0.0157 | 0.0158 | 0.0163 | 0.0172 | 0.0193 | 0.0221 | 54% |
| Sn–H | 2.544 | 1 | 0.0147 | 0.0147 | 0.0150 | 0.0157 | 0.0175 | 0.0200 | 57% |
| Sn–H | 2.555 | 1 | 0.0147 | 0.0148 | 0.0151 | 0.0158 | 0.0176 | 0.0201 | 57% |
| Sn–H | 2.590 | 1 | 0.0149 | 0.0150 | 0.0153 | 0.0161 | 0.0180 | 0.0206 | 54% |
| Sn–H | 2.670 | 1 | 0.0157 | 0.0157 | 0.0161 | 0.0171 | 0.0194 | 0.0225 | 57% |
| Sn–H | 2.671 | 1 | 0.0157 | 0.0158 | 0.0162 | 0.0172 | 0.0196 | 0.0226 | 57% |
| Sn–H | 2.729 | 1 | 0.0163 | 0.0165 | 0.0171 | 0.0184 | 0.0213 | 0.0249 | 54% |
| Sn–H | 2.731 | 1 | 0.0164 | 0.0165 | 0.0172 | 0.0185 | 0.0214 | 0.0251 | 54% |
| Sn–H | 2.815 | 1 | 0.0159 | 0.0160 | 0.0166 | 0.0180 | 0.0210 | 0.0247 | 60% |
| Sn–H | 2.818 | 1 | 0.0161 | 0.0162 | 0.0169 | 0.0183 | 0.0214 | 0.0253 | 62% |
| Sn–H | 2.820 | 1 | 0.0153 | 0.0154 | 0.0160 | 0.0173 | 0.0202 | 0.0237 | 57% |
| Sn–H | 2.823 | 1 | 0.0153 | 0.0154 | 0.0160 | 0.0173 | 0.0203 | 0.0238 | 57% |
| Sn–H | 2.830 | 1 | 0.0154 | 0.0156 | 0.0162 | 0.0175 | 0.0205 | 0.0242 | 57% |
| Sn–H | 2.831 | 1 | 0.0155 | 0.0156 | 0.0162 | 0.0176 | 0.0207 | 0.0243 | 57% |
| Sn–H | 2.842 | 1 | 0.0169 | 0.0201 | 0.0256 | 0.0319 | 0.0422 | 0.0532 | 24% |
| Sn–H | 2.857 | 1 | 0.0178 | 0.0213 | 0.0274 | 0.0342 | 0.0454 | 0.0573 | 24% |
| Sn–H | 2.875 | 1 | 0.0169 | 0.0204 | 0.0264 | 0.0331 | 0.0439 | 0.0554 | 24% |
| Sn–H | 2.886 | 1 | 0.0179 | 0.0220 | 0.0288 | 0.0362 | 0.0484 | 0.0612 | 24% |
| Sn–H | 3.001 | 1 | 0.0157 | 0.0199 | 0.0270 | 0.0349 | 0.0474 | 0.0605 | 16% |
| Sn–H | 3.024 | 1 | 0.0182 | 0.0209 | 0.0256 | 0.0309 | 0.0396 | 0.0491 | 22% |
| Sn–H | 3.034 | 1 | 0.0160 | 0.0208 | 0.0287 | 0.0373 | 0.0511 | 0.0653 | 16% |
| Sn–H | 3.040 | 1 | 0.0183 | 0.0210 | 0.0258 | 0.0312 | 0.0401 | 0.0496 | 20% |
| Sn–H | 3.087 | 1 | 0.0166 | 0.0215 | 0.0296 | 0.0384 | 0.0525 | 0.0671 | 13% |
| Sn–H | 3.095 | 1 | 0.0165 | 0.0213 | 0.0293 | 0.0380 | 0.0519 | 0.0663 | 14% |
| Mn–N | 2.013 | 1 | 0.0031 | 0.0032 | 0.0034 | 0.0040 | 0.0051 | 0.0063 | 80% |
| Mn–N | 2.016 | 1 | 0.0031 | 0.0032 | 0.0035 | 0.0041 | 0.0052 | 0.0065 | 80% |
| Mn–N | 2.017 | 1 | 0.0032 | 0.0032 | 0.0035 | 0.0041 | 0.0052 | 0.0065 | 80% |
| Mn–N | 2.051 | 1 | 0.0032 | 0.0033 | 0.0036 | 0.0042 | 0.0055 | 0.0069 | 75% |
| Mn–N | 2.072 | 1 | 0.0032 | 0.0033 | 0.0037 | 0.0044 | 0.0058 | 0.0072 | 75% |
| Mn–N | 2.076 | 1 | 0.0033 | 0.0034 | 0.0038 | 0.0046 | 0.0060 | 0.0075 | 74% |
| Mn–N | 2.080 | 1 | 0.0033 | 0.0034 | 0.0038 | 0.0045 | 0.0059 | 0.0074 | 75% |
| Mn–N | 2.081 | 1 | 0.0033 | 0.0034 | 0.0038 | 0.0045 | 0.0059 | 0.0074 | 75% |
| Mn–N | 2.098 | 1 | 0.0034 | 0.0035 | 0.0039 | 0.0047 | 0.0062 | 0.0078 | 71% |
| Mn–N | 2.098 | 1 | 0.0034 | 0.0035 | 0.0041 | 0.0050 | 0.0066 | 0.0083 | 79% |
| Mn–N | 2.099 | 1 | 0.0034 | 0.0035 | 0.0039 | 0.0047 | 0.0062 | 0.0078 | 71% |
| Mn–N | 2.110 | 1 | 0.0034 | 0.0034 | 0.0039 | 0.0046 | 0.0060 | 0.0076 | 72% |
| Mn–N | 2.112 | 1 | 0.0034 | 0.0035 | 0.0040 | 0.0048 | 0.0062 | 0.0079 | 72% |
| Mn–N | 2.115 | 1 | 0.0034 | 0.0035 | 0.0040 | 0.0048 | 0.0063 | 0.0080 | 71% |
| Mn–N | 2.122 | 1 | 0.0034 | 0.0035 | 0.0040 | 0.0048 | 0.0063 | 0.0080 | 71% |
| Mn–N | 2.125 | 1 | 0.0035 | 0.0037 | 0.0043 | 0.0053 | 0.0071 | 0.0090 | 74% |
| Mn–N | 2.127 | 1 | 0.0035 | 0.0036 | 0.0040 | 0.0049 | 0.0064 | 0.0081 | 78% |
| Mn–N | 2.127 | 1 | 0.0035 | 0.0037 | 0.0043 | 0.0053 | 0.0071 | 0.0090 | 74% |
| Mn–N | 2.132 | 1 | 0.0035 | 0.0036 | 0.0041 | 0.0050 | 0.0065 | 0.0083 | 78% |
| Mn–N | 2.133 | 1 | 0.0036 | 0.0037 | 0.0043 | 0.0052 | 0.0069 | 0.0088 | 78% |
| Mn–N | 2.138 | 1 | 0.0036 | 0.0037 | 0.0042 | 0.0052 | 0.0068 | 0.0087 | 68% |
| Sn–N | 2.019 | 1 | 0.0022 | 0.0022 | 0.0023 | 0.0025 | 0.0030 | 0.0036 | 84% |
| Sn–N | 2.051 | 1 | 0.0023 | 0.0023 | 0.0025 | 0.0028 | 0.0034 | 0.0042 | 85% |
| Sn–N | 2.052 | 1 | 0.0023 | 0.0023 | 0.0024 | 0.0027 | 0.0033 | 0.0040 | 80% |
| Sn–N | 2.053 | 1 | 0.0023 | 0.0024 | 0.0025 | 0.0028 | 0.0035 | 0.0042 | 85% |
| Sn–N | 2.054 | 1 | 0.0023 | 0.0023 | 0.0024 | 0.0027 | 0.0033 | 0.0040 | 79% |
| Sn–N | 2.054 | 1 | 0.0023 | 0.0023 | 0.0024 | 0.0027 | 0.0033 | 0.0040 | 82% |
| Sn–N | 2.054 | 1 | 0.0023 | 0.0023 | 0.0024 | 0.0027 | 0.0033 | 0.0041 | 82% |
| Sn–N | 2.056 | 1 | 0.0023 | 0.0023 | 0.0024 | 0.0027 | 0.0033 | 0.0041 | 81% |
| Sn–N | 2.058 | 1 | 0.0023 | 0.0023 | 0.0025 | 0.0027 | 0.0034 | 0.0041 | 80% |
| Sn–N | 2.058 | 1 | 0.0023 | 0.0023 | 0.0025 | 0.0027 | 0.0034 | 0.0041 | 81% |
| Sn–N | 2.060 | 1 | 0.0023 | 0.0023 | 0.0025 | 0.0028 | 0.0034 | 0.0041 | 81% |
| Sn–N | 2.070 | 1 | 0.0025 | 0.0026 | 0.0028 | 0.0032 | 0.0040 | 0.0049 | 88% |
| Sn–N | 2.081 | 1 | 0.0024 | 0.0025 | 0.0026 | 0.0030 | 0.0037 | 0.0046 | 79% |
| Sn–N | 2.082 | 1 | 0.0024 | 0.0025 | 0.0026 | 0.0030 | 0.0037 | 0.0046 | 79% |
| Sn–N | 2.083 | 1 | 0.0024 | 0.0024 | 0.0026 | 0.0030 | 0.0038 | 0.0046 | 84% |
| Sn–N | 2.085 | 1 | 0.0025 | 0.0025 | 0.0027 | 0.0030 | 0.0038 | 0.0047 | 79% |
| Sn–N | 2.086 | 1 | 0.0025 | 0.0025 | 0.0027 | 0.0030 | 0.0038 | 0.0047 | 80% |
| Sn–N | 2.104 | 1 | 0.0026 | 0.0026 | 0.0028 | 0.0032 | 0.0041 | 0.0050 | 84% |
| Sn–N | 2.108 | 1 | 0.0026 | 0.0026 | 0.0029 | 0.0033 | 0.0042 | 0.0052 | 84% |
| Sn–N | 2.127 | 1 | 0.0026 | 0.0027 | 0.0029 | 0.0034 | 0.0043 | 0.0054 | 75% |
| Sn–N | 2.128 | 1 | 0.0026 | 0.0027 | 0.0029 | 0.0034 | 0.0043 | 0.0054 | 75% |
| Sn–N | 2.128 | 1 | 0.0027 | 0.0027 | 0.0030 | 0.0035 | 0.0044 | 0.0055 | 77% |
| Sn–N | 2.131 | 1 | 0.0027 | 0.0027 | 0.0030 | 0.0035 | 0.0045 | 0.0055 | 77% |
| Sn–N | 2.136 | 1 | 0.0027 | 0.0028 | 0.0030 | 0.0035 | 0.0045 | 0.0057 | 75% |
| Sn–N | 2.137 | 1 | 0.0027 | 0.0028 | 0.0031 | 0.0036 | 0.0046 | 0.0057 | 75% |
| Sn–N | 2.141 | 1 | 0.0028 | 0.0028 | 0.0031 | 0.0036 | 0.0047 | 0.0059 | 75% |
| Sn–N | 2.141 | 1 | 0.0028 | 0.0028 | 0.0031 | 0.0036 | 0.0046 | 0.0058 | 75% |
| Sn–N | 2.144 | 1 | 0.0029 | 0.0030 | 0.0033 | 0.0040 | 0.0052 | 0.0065 | 83% |
| Sn–N | 2.148 | 1 | 0.0028 | 0.0029 | 0.0032 | 0.0037 | 0.0048 | 0.0061 | 81% |
| Sn–N | 2.159 | 1 | 0.0029 | 0.0030 | 0.0033 | 0.0039 | 0.0050 | 0.0063 | 81% |
| Sn–N | 2.162 | 1 | 0.0029 | 0.0030 | 0.0033 | 0.0039 | 0.0051 | 0.0063 | 81% |
| Sn–N | 2.189 | 1 | 0.0029 | 0.0030 | 0.0035 | 0.0042 | 0.0055 | 0.0069 | 82% |
| Sn–N | 2.191 | 1 | 0.0029 | 0.0030 | 0.0035 | 0.0042 | 0.0055 | 0.0069 | 82% |
| Sn–N | 2.195 | 1 | 0.0031 | 0.0032 | 0.0036 | 0.0044 | 0.0058 | 0.0073 | 80% |
| Sn–N | 2.197 | 1 | 0.0031 | 0.0032 | 0.0037 | 0.0045 | 0.0059 | 0.0075 | 80% |
| Sn–N | 2.206 | 1 | 0.0032 | 0.0033 | 0.0038 | 0.0047 | 0.0062 | 0.0078 | 79% |
| Sn–N | 2.208 | 1 | 0.0033 | 0.0034 | 0.0039 | 0.0047 | 0.0063 | 0.0080 | 79% |
| Sn–N | 2.227 | 1 | 0.0032 | 0.0034 | 0.0041 | 0.0051 | 0.0068 | 0.0087 | 75% |
| Sn–N | 2.230 | 1 | 0.0032 | 0.0034 | 0.0039 | 0.0048 | 0.0064 | 0.0082 | 76% |
| Sn–N | 2.230 | 1 | 0.0032 | 0.0034 | 0.0041 | 0.0051 | 0.0069 | 0.0088 | 74% |
| Sn–N | 2.233 | 1 | 0.0032 | 0.0034 | 0.0040 | 0.0049 | 0.0065 | 0.0083 | 76% |
| Sn–N | 2.235 | 1 | 0.0034 | 0.0035 | 0.0041 | 0.0051 | 0.0069 | 0.0087 | 81% |
| Sn–N | 2.239 | 1 | 0.0034 | 0.0036 | 0.0044 | 0.0055 | 0.0074 | 0.0095 | 74% |
| Sn–N | 2.239 | 1 | 0.0034 | 0.0036 | 0.0044 | 0.0055 | 0.0074 | 0.0095 | 74% |
| Sn–N | 2.241 | 1 | 0.0035 | 0.0036 | 0.0043 | 0.0053 | 0.0071 | 0.0091 | 81% |

Where a shell is narrow, a measurement sees its thermal σ² and the static variance of its lengths added together. By kind, and split at any gap of over 0.2 Å, these are:

| Pair | Contacts in the primitive cell | Mean length (Å) | Static variance (Å²) | Thermal σ² at 20 K (Å²) | At 300 K | Range of lengths (Å) | Range of σ² at 300 K |
| --- | --- | --- | --- | --- | --- | --- | --- |
| H–N | 6 | 1.029 | 0.0000 | 0.0054 | 0.0054 | 1.027 to 1.030 | 0.0054 to 0.0054 |
| Sn–H | 25 | 2.809 | 0.0303 | 0.0162 | 0.0242 | 2.522 to 3.095 | 0.0157 to 0.0384 |
| Mn–N | 21 | 2.092 | 0.0015 | 0.0034 | 0.0047 | 2.013 to 2.138 | 0.0040 to 0.0053 |
| Sn–N | 45 | 2.134 | 0.0045 | 0.0027 | 0.0037 | 2.019 to 2.241 | 0.0025 to 0.0055 |

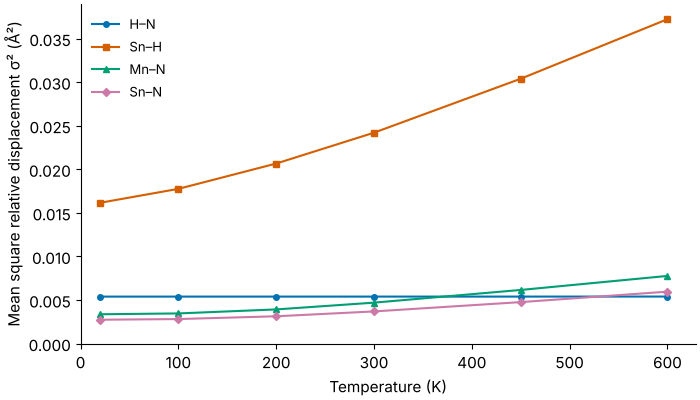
The mean σ² of each kind of near contact in ordering F3-4. A stiff bond has a small value that rises slowly.

#### Pair distribution

Every pair within 13.5 Å adds a Gaussian of variance σ² at its distance. With ρᵢⱼ(r) the pairs of two elements per Å and per atom, each counted from both of its atoms, ρ the atoms per Å³ and w an element's weight, G(r) = Σ wᵢ·wⱼ·ρᵢⱼ(r)/(⟨w⟩²·r) − 4πr·ρ. Here ρ = 1/17.613. For X-rays w is taken as the atomic number, and for neutrons it is the natural element's scattering length in pymatgen's table. That length is negative for H and Mn, whose pairs with the other elements give negative peaks. At 300 K, in 1/Å²:

| r (Å) | X-rays | neutrons |
| --- | --- | --- |
| 1.20 | −0.86 | −0.95 |
| 1.30 | −0.93 | −0.93 |
| 1.40 | −1.00 | −1.00 |
| 1.50 | −1.07 | −1.07 |
| 1.60 | −1.14 | −1.14 |
| 1.70 | −1.21 | −1.21 |
| 1.80 | −1.28 | −1.29 |
| 1.90 | −1.32 | −1.42 |
| 2.00 | −0.55 | 0.38 |
| 2.10 | 0.51 | 3.73 |
| 2.20 | −0.36 | 2.54 |
| 2.30 | −1.30 | −0.15 |
| 2.40 | −1.67 | −1.68 |
| 2.50 | −1.76 | −1.99 |
| 2.60 | −1.80 | −2.18 |
| 2.70 | −1.59 | −2.32 |
| 2.80 | −0.59 | −2.15 |
| 2.90 | −0.66 | −2.19 |
| 3.00 | −1.14 | −2.23 |
| 3.10 | −0.42 | −1.30 |
| 3.20 | 1.38 | 1.98 |
| 3.30 | 4.64 | 7.06 |
| 3.40 | 6.13 | 7.41 |
| 3.50 | 4.56 | 2.73 |
| 3.60 | 2.13 | −0.70 |
| 3.70 | 0.39 | −1.46 |
| 3.80 | 0.11 | −0.24 |
| 3.90 | −0.02 | 1.65 |
| 4.00 | −0.33 | 2.08 |
| 4.10 | −0.69 | 1.16 |
| 4.20 | −0.64 | 0.40 |
| 4.30 | −0.39 | −0.48 |
| 4.40 | −0.45 | −1.46 |
| 4.50 | −0.93 | −2.03 |
| 4.60 | −1.39 | −1.93 |
| 4.70 | −1.26 | −1.27 |
| 4.80 | −0.81 | −1.02 |
| 4.90 | −1.04 | −1.70 |
| 5.00 | −1.68 | −2.20 |
| 5.10 | −1.72 | −1.23 |
| 5.20 | −1.56 | 0.16 |
| 5.30 | −1.66 | 0.26 |
| 5.40 | −1.64 | −0.50 |
| 5.50 | −1.23 | −1.21 |
| 5.60 | −0.26 | −0.41 |
| 5.70 | 1.46 | 2.29 |
| 5.80 | 3.42 | 4.25 |
| 5.90 | 3.67 | 2.72 |
| 6.00 | 2.28 | 0.25 |
| 6.10 | 1.35 | −0.17 |
| 6.20 | 1.05 | 0.60 |
| 6.30 | 0.60 | 0.68 |
| 6.40 | 0.16 | −0.05 |
| 6.50 | 0.18 | −0.08 |
| 6.60 | 0.40 | 1.05 |
| 6.70 | 0.24 | 1.64 |
| 6.80 | −0.47 | 0.62 |
| 6.90 | −0.68 | −0.03 |
| 7.00 | −0.25 | 0.36 |
| 7.10 | −0.30 | −0.06 |
| 7.20 | −0.81 | −1.37 |
| 7.30 | −1.02 | −1.96 |
| 7.40 | −0.69 | −1.37 |
| 7.50 | −0.02 | −0.67 |
| 7.60 | 0.36 | −0.64 |
| 7.70 | 0.34 | −0.50 |
| 7.80 | 0.27 | −0.02 |
| 7.90 | −0.06 | −0.01 |
| 8.00 | −0.69 | −0.38 |

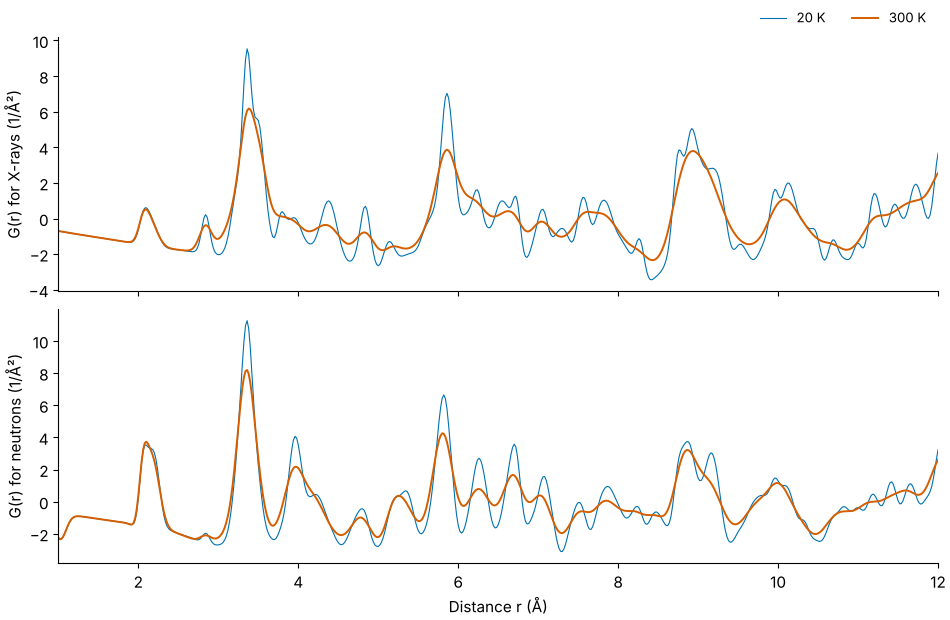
The reduced pair distribution function of ordering F3-4 at 20 and 300 K, weighted for X-rays and for neutrons. The peaks' widths come from harmonic vibration alone, with no instrument's blur.

#### Kinetic energies and isotopes

An atom's kinetic energy K is half of its share of every mode's energy, and its mean force constant is its mass times its mean square angular frequency. K exceeds the classical 3kT/2 by an amount that, when hot, goes as the force constant over the mass, so among one element's sites the stiffest draws the heavy isotopes most. Modes too soft to count elsewhere are given their classical energy here. For a nominal isotope one unit heavier than the element's mean mass m, whether or not it has one, ln β = (K/kT − 3/2)/(m + 1), to first order in the mass. For the first site below at 300 K that is (153.574/25.852 − 1.5)/(1.01 + 1) = 2211.40×10⁻³. Between two phases at equilibrium the difference of their 1000 ln β is the vibrational part of the fractionation, per thousand. In the heaviest elements the nucleus's size matters more.

| Element | Atoms | Nearest neighbour (Å) | K at 20 K (meV) | K at 300 K | K at 600 K | Force constant (N/m) | 1000 ln β at 300 K | At 600 K |
| --- | --- | --- | --- | --- | --- | --- | --- | --- |
| H | 1 | 1.030 | 151.153 | 153.574 | 167.883 | 235 | 2211.40 | 870.02 |
| H | 1 | 1.029 | 148.973 | 151.579 | 166.552 | 233 | 2172.97 | 857.20 |
| H | 1 | 1.028 | 143.768 | 147.150 | 163.751 | 229 | 2087.65 | 830.22 |
| H | 1 | 1.030 | 151.054 | 153.486 | 167.828 | 235 | 2209.72 | 869.49 |
| H | 1 | 1.027 | 146.366 | 149.381 | 165.362 | 233 | 2130.64 | 845.74 |
| H | 1 | 1.028 | 143.928 | 147.264 | 163.801 | 229 | 2089.85 | 830.71 |
| N | 1 | 1.030 | 45.991 | 58.589 | 90.117 | 370 | 51.06 | 16.19 |
| N | 1 | 2.125 | 46.034 | 56.014 | 86.799 | 211 | 44.43 | 11.91 |
| N | 1 | 2.013 | 44.144 | 55.197 | 86.366 | 201 | 42.32 | 11.35 |
| N | 1 | 2.051 | 48.238 | 57.841 | 87.894 | 237 | 49.14 | 13.32 |
| N | 1 | 1.029 | 45.639 | 58.069 | 89.801 | 362 | 49.72 | 15.78 |
| N | 1 | 2.052 | 48.780 | 58.198 | 88.117 | 242 | 50.06 | 13.61 |
| N | 1 | 2.083 | 48.004 | 57.508 | 87.688 | 232 | 48.28 | 13.06 |
| N | 1 | 1.028 | 44.977 | 57.810 | 89.721 | 364 | 49.06 | 15.68 |
| N | 1 | 2.054 | 48.225 | 57.861 | 87.928 | 238 | 49.19 | 13.37 |
| N | 1 | 1.030 | 46.061 | 58.659 | 90.158 | 371 | 51.25 | 16.24 |
| N | 1 | 2.127 | 46.186 | 56.122 | 86.861 | 212 | 44.71 | 11.99 |
| N | 1 | 2.019 | 46.564 | 56.742 | 87.269 | 222 | 46.30 | 12.52 |
| N | 1 | 2.053 | 48.056 | 57.700 | 87.809 | 235 | 48.77 | 13.21 |
| N | 1 | 1.027 | 45.643 | 58.199 | 89.890 | 367 | 50.06 | 15.90 |
| N | 1 | 2.056 | 48.732 | 58.137 | 88.071 | 241 | 49.90 | 13.55 |
| N | 1 | 2.051 | 46.967 | 56.874 | 87.314 | 223 | 46.64 | 12.58 |
| N | 1 | 1.028 | 45.268 | 57.985 | 89.819 | 366 | 49.51 | 15.80 |
| N | 1 | 2.054 | 48.326 | 57.933 | 87.971 | 239 | 49.37 | 13.42 |
| Mn | 1 | 2.016 | 18.454 | 42.381 | 79.419 | 164 | 2.49 | 0.64 |
| Mn | 1 | 2.098 | 17.309 | 41.824 | 79.120 | 138 | 2.11 | 0.54 |
| Mn | 1 | 2.017 | 18.516 | 42.409 | 79.433 | 166 | 2.51 | 0.65 |
| Mn | 1 | 2.127 | 16.588 | 41.814 | 79.122 | 138 | 2.10 | 0.54 |
| Mn | 1 | 2.013 | 18.261 | 42.337 | 79.397 | 162 | 2.46 | 0.64 |
| Mn | 1 | 2.051 | 16.972 | 41.944 | 79.194 | 144 | 2.19 | 0.57 |
| Sn | 1 | 2.835 | 7.311 | 39.343 | 77.840 | 54 | 0.18 | 0.05 |
| Sn | 1 | 2.104 | 14.032 | 41.340 | 78.894 | 256 | 0.83 | 0.22 |
| Sn | 1 | 2.239 | 8.323 | 39.508 | 77.925 | 70 | 0.24 | 0.06 |
| Sn | 1 | 2.086 | 15.060 | 41.377 | 78.902 | 257 | 0.84 | 0.22 |
| Sn | 1 | 2.051 | 17.008 | 42.296 | 79.406 | 355 | 1.14 | 0.30 |
| Sn | 1 | 2.869 | 7.238 | 39.307 | 77.822 | 50 | 0.17 | 0.04 |
| Sn | 1 | 2.159 | 11.261 | 40.478 | 78.438 | 168 | 0.55 | 0.14 |
| Sn | 1 | 2.144 | 7.737 | 39.529 | 77.941 | 73 | 0.24 | 0.06 |
| Sn | 1 | 2.081 | 14.921 | 41.311 | 78.866 | 250 | 0.82 | 0.21 |
| Sn | 1 | 2.019 | 16.893 | 42.271 | 79.395 | 353 | 1.13 | 0.30 |
| Sn | 1 | 2.817 | 7.714 | 39.407 | 77.873 | 60 | 0.20 | 0.05 |
| Sn | 1 | 2.191 | 11.791 | 40.588 | 78.495 | 179 | 0.58 | 0.15 |
| Sn | 1 | 2.230 | 8.299 | 39.506 | 77.925 | 70 | 0.24 | 0.06 |
| Sn | 1 | 2.842 | 7.387 | 39.347 | 77.842 | 54 | 0.18 | 0.05 |
| Sn | 1 | 2.239 | 8.188 | 39.488 | 77.915 | 68 | 0.23 | 0.06 |
| Sn | 1 | 2.085 | 15.038 | 41.368 | 78.897 | 256 | 0.84 | 0.22 |
| Sn | 1 | 2.052 | 17.026 | 42.302 | 79.410 | 356 | 1.14 | 0.30 |
| Sn | 1 | 2.871 | 7.550 | 39.343 | 77.840 | 54 | 0.18 | 0.05 |
| Sn | 1 | 2.162 | 11.310 | 40.488 | 78.443 | 169 | 0.55 | 0.14 |
| Sn | 1 | 2.070 | 7.968 | 39.682 | 78.025 | 89 | 0.29 | 0.08 |
| Sn | 1 | 2.082 | 14.982 | 41.326 | 78.874 | 251 | 0.82 | 0.21 |
| Sn | 1 | 2.808 | 7.322 | 39.404 | 77.871 | 59 | 0.20 | 0.05 |
| Sn | 1 | 2.189 | 11.664 | 40.545 | 78.472 | 175 | 0.57 | 0.15 |
| Sn | 1 | 2.227 | 8.424 | 39.524 | 77.934 | 71 | 0.24 | 0.06 |

### Ordering F3-12

The phonons are the learned potential's, from a supercell of 2268 atoms and a mesh of 10×8×4 wave vectors. Distances are those of its static structure, with no thermal expansion.

#### Near contacts

Each row is a set of contacts that symmetry makes equal, in the first shell of its two elements. Two elements are listed if their shortest distance is within 1.25 times the larger of their nearest-neighbour distances. A shell ends at the widest gap in their distances that begins within 1.35 times the shortest. σ² is in Å². The last column is the share of the two atoms' separate motion at 300 K that their moving together removes.

| Pair | Length (Å) | In the primitive cell | σ² at 20 K | σ² at 100 K | σ² at 200 K | σ² at 300 K | σ² at 450 K | σ² at 600 K | Correlation |
| --- | --- | --- | --- | --- | --- | --- | --- | --- | --- |
| H–N | 1.026 | 1 | 0.0053 | 0.0053 | 0.0053 | 0.0053 | 0.0054 | 0.0054 | 84% |
| H–N | 1.028 | 1 | 0.0054 | 0.0054 | 0.0054 | 0.0054 | 0.0054 | 0.0054 | 85% |
| H–N | 1.028 | 1 | 0.0054 | 0.0054 | 0.0054 | 0.0054 | 0.0054 | 0.0054 | 85% |
| H–N | 1.029 | 1 | 0.0054 | 0.0054 | 0.0054 | 0.0054 | 0.0054 | 0.0054 | 84% |
| H–N | 1.029 | 1 | 0.0054 | 0.0054 | 0.0054 | 0.0054 | 0.0054 | 0.0054 | 82% |
| H–N | 1.030 | 1 | 0.0054 | 0.0054 | 0.0054 | 0.0054 | 0.0054 | 0.0054 | 84% |
| Mn–N | 2.005 | 1 | 0.0030 | 0.0031 | 0.0034 | 0.0039 | 0.0050 | 0.0063 | 80% |
| Mn–N | 2.033 | 1 | 0.0031 | 0.0032 | 0.0035 | 0.0041 | 0.0052 | 0.0065 | 77% |
| Mn–N | 2.050 | 1 | 0.0031 | 0.0032 | 0.0035 | 0.0040 | 0.0052 | 0.0064 | 76% |
| Mn–N | 2.053 | 1 | 0.0032 | 0.0033 | 0.0036 | 0.0043 | 0.0055 | 0.0069 | 74% |
| Mn–N | 2.059 | 1 | 0.0032 | 0.0032 | 0.0036 | 0.0042 | 0.0054 | 0.0067 | 76% |
| Mn–N | 2.063 | 1 | 0.0032 | 0.0033 | 0.0036 | 0.0042 | 0.0055 | 0.0069 | 77% |
| Mn–N | 2.063 | 1 | 0.0034 | 0.0034 | 0.0039 | 0.0046 | 0.0061 | 0.0076 | 80% |
| Mn–N | 2.066 | 1 | 0.0032 | 0.0033 | 0.0036 | 0.0043 | 0.0055 | 0.0069 | 75% |
| Mn–N | 2.076 | 1 | 0.0033 | 0.0034 | 0.0038 | 0.0045 | 0.0058 | 0.0073 | 74% |
| Mn–N | 2.077 | 1 | 0.0033 | 0.0034 | 0.0038 | 0.0045 | 0.0058 | 0.0074 | 76% |
| Mn–N | 2.081 | 1 | 0.0034 | 0.0034 | 0.0038 | 0.0046 | 0.0059 | 0.0075 | 75% |
| Mn–N | 2.090 | 1 | 0.0033 | 0.0035 | 0.0040 | 0.0048 | 0.0063 | 0.0080 | 79% |
| Mn–N | 2.098 | 1 | 0.0034 | 0.0035 | 0.0039 | 0.0047 | 0.0062 | 0.0078 | 72% |
| Mn–N | 2.111 | 1 | 0.0034 | 0.0035 | 0.0039 | 0.0047 | 0.0061 | 0.0077 | 71% |
| Mn–N | 2.111 | 1 | 0.0034 | 0.0034 | 0.0039 | 0.0046 | 0.0060 | 0.0076 | 72% |
| Mn–N | 2.115 | 1 | 0.0034 | 0.0036 | 0.0042 | 0.0051 | 0.0067 | 0.0085 | 75% |
| Mn–N | 2.116 | 1 | 0.0034 | 0.0035 | 0.0040 | 0.0048 | 0.0063 | 0.0080 | 73% |
| Mn–N | 2.132 | 1 | 0.0035 | 0.0036 | 0.0041 | 0.0050 | 0.0065 | 0.0083 | 78% |
| Mn–N | 2.133 | 1 | 0.0035 | 0.0036 | 0.0041 | 0.0050 | 0.0066 | 0.0083 | 77% |
| Mn–N | 2.137 | 1 | 0.0036 | 0.0037 | 0.0043 | 0.0053 | 0.0070 | 0.0089 | 77% |
| Mn–N | 2.149 | 1 | 0.0037 | 0.0038 | 0.0044 | 0.0053 | 0.0071 | 0.0090 | 66% |
| Sn–N | 2.009 | 1 | 0.0021 | 0.0021 | 0.0022 | 0.0024 | 0.0029 | 0.0035 | 83% |
| Sn–N | 2.023 | 1 | 0.0022 | 0.0022 | 0.0023 | 0.0025 | 0.0030 | 0.0037 | 83% |
| Sn–N | 2.024 | 1 | 0.0022 | 0.0022 | 0.0023 | 0.0026 | 0.0031 | 0.0037 | 85% |
| Sn–N | 2.034 | 1 | 0.0023 | 0.0023 | 0.0024 | 0.0027 | 0.0032 | 0.0039 | 83% |
| Sn–N | 2.047 | 1 | 0.0022 | 0.0023 | 0.0024 | 0.0026 | 0.0032 | 0.0039 | 81% |
| Sn–N | 2.054 | 1 | 0.0023 | 0.0023 | 0.0024 | 0.0027 | 0.0033 | 0.0040 | 81% |
| Sn–N | 2.054 | 1 | 0.0023 | 0.0023 | 0.0024 | 0.0027 | 0.0033 | 0.0040 | 81% |
| Sn–N | 2.058 | 1 | 0.0023 | 0.0023 | 0.0024 | 0.0027 | 0.0034 | 0.0041 | 80% |
| Sn–N | 2.058 | 1 | 0.0023 | 0.0023 | 0.0025 | 0.0027 | 0.0034 | 0.0041 | 80% |
| Sn–N | 2.060 | 1 | 0.0024 | 0.0024 | 0.0025 | 0.0029 | 0.0035 | 0.0043 | 84% |
| Sn–N | 2.070 | 1 | 0.0024 | 0.0024 | 0.0025 | 0.0029 | 0.0035 | 0.0043 | 80% |
| Sn–N | 2.073 | 1 | 0.0024 | 0.0024 | 0.0026 | 0.0029 | 0.0036 | 0.0045 | 80% |
| Sn–N | 2.077 | 1 | 0.0024 | 0.0025 | 0.0026 | 0.0030 | 0.0037 | 0.0045 | 80% |
| Sn–N | 2.081 | 1 | 0.0024 | 0.0024 | 0.0026 | 0.0030 | 0.0037 | 0.0046 | 83% |
| Sn–N | 2.087 | 1 | 0.0025 | 0.0025 | 0.0027 | 0.0031 | 0.0038 | 0.0047 | 79% |
| Sn–N | 2.108 | 1 | 0.0025 | 0.0026 | 0.0028 | 0.0033 | 0.0041 | 0.0051 | 81% |
| Sn–N | 2.109 | 1 | 0.0026 | 0.0026 | 0.0029 | 0.0033 | 0.0042 | 0.0052 | 83% |
| Sn–N | 2.112 | 1 | 0.0026 | 0.0027 | 0.0029 | 0.0033 | 0.0042 | 0.0052 | 84% |
| Sn–N | 2.120 | 1 | 0.0026 | 0.0026 | 0.0029 | 0.0033 | 0.0042 | 0.0053 | 75% |
| Sn–N | 2.127 | 1 | 0.0027 | 0.0027 | 0.0030 | 0.0034 | 0.0044 | 0.0055 | 76% |
| Sn–N | 2.130 | 1 | 0.0026 | 0.0027 | 0.0030 | 0.0034 | 0.0044 | 0.0055 | 75% |
| Sn–N | 2.137 | 1 | 0.0028 | 0.0028 | 0.0031 | 0.0036 | 0.0047 | 0.0058 | 76% |
| Sn–N | 2.140 | 1 | 0.0028 | 0.0029 | 0.0033 | 0.0039 | 0.0050 | 0.0063 | 82% |
| Sn–N | 2.147 | 1 | 0.0028 | 0.0029 | 0.0032 | 0.0037 | 0.0048 | 0.0060 | 74% |
| Sn–N | 2.148 | 1 | 0.0029 | 0.0030 | 0.0034 | 0.0040 | 0.0052 | 0.0065 | 81% |
| Sn–N | 2.149 | 1 | 0.0029 | 0.0030 | 0.0034 | 0.0041 | 0.0053 | 0.0067 | 82% |
| Sn–N | 2.156 | 1 | 0.0028 | 0.0029 | 0.0033 | 0.0039 | 0.0050 | 0.0063 | 81% |
| Sn–N | 2.159 | 1 | 0.0029 | 0.0030 | 0.0033 | 0.0039 | 0.0050 | 0.0063 | 81% |
| Sn–N | 2.164 | 1 | 0.0029 | 0.0030 | 0.0033 | 0.0039 | 0.0051 | 0.0064 | 81% |
| Sn–N | 2.167 | 1 | 0.0028 | 0.0029 | 0.0033 | 0.0039 | 0.0051 | 0.0064 | 72% |
| Sn–N | 2.185 | 1 | 0.0030 | 0.0031 | 0.0035 | 0.0042 | 0.0055 | 0.0069 | 70% |
| Sn–N | 2.193 | 1 | 0.0030 | 0.0031 | 0.0036 | 0.0043 | 0.0056 | 0.0071 | 70% |
| Sn–N | 2.195 | 1 | 0.0030 | 0.0031 | 0.0035 | 0.0043 | 0.0056 | 0.0071 | 80% |
| Sn–N | 2.195 | 1 | 0.0030 | 0.0031 | 0.0035 | 0.0042 | 0.0056 | 0.0070 | 80% |
| Sn–N | 2.199 | 1 | 0.0031 | 0.0032 | 0.0037 | 0.0045 | 0.0059 | 0.0075 | 79% |
| Sn–N | 2.201 | 1 | 0.0032 | 0.0033 | 0.0037 | 0.0045 | 0.0060 | 0.0076 | 79% |
| Sn–N | 2.214 | 1 | 0.0033 | 0.0034 | 0.0039 | 0.0048 | 0.0064 | 0.0081 | 78% |
| Sn–N | 2.217 | 1 | 0.0033 | 0.0034 | 0.0040 | 0.0049 | 0.0065 | 0.0083 | 79% |
| Sn–N | 2.221 | 1 | 0.0032 | 0.0034 | 0.0041 | 0.0050 | 0.0068 | 0.0086 | 75% |
| Sn–N | 2.228 | 1 | 0.0032 | 0.0034 | 0.0039 | 0.0048 | 0.0064 | 0.0081 | 76% |
| Sn–N | 2.229 | 1 | 0.0033 | 0.0035 | 0.0040 | 0.0050 | 0.0066 | 0.0085 | 81% |
| Sn–N | 2.231 | 1 | 0.0033 | 0.0035 | 0.0042 | 0.0053 | 0.0071 | 0.0091 | 74% |
| Sn–N | 2.235 | 1 | 0.0033 | 0.0034 | 0.0040 | 0.0049 | 0.0065 | 0.0083 | 76% |
| Sn–N | 2.235 | 1 | 0.0033 | 0.0036 | 0.0044 | 0.0055 | 0.0074 | 0.0094 | 74% |
| Sn–N | 2.236 | 1 | 0.0034 | 0.0035 | 0.0041 | 0.0051 | 0.0069 | 0.0088 | 79% |

Where a shell is narrow, a measurement sees its thermal σ² and the static variance of its lengths added together. By kind, and split at any gap of over 0.2 Å, these are:

| Pair | Contacts in the primitive cell | Mean length (Å) | Static variance (Å²) | Thermal σ² at 20 K (Å²) | At 300 K | Range of lengths (Å) | Range of σ² at 300 K |
| --- | --- | --- | --- | --- | --- | --- | --- |
| H–N | 6 | 1.028 | 0.0000 | 0.0054 | 0.0054 | 1.026 to 1.030 | 0.0053 to 0.0054 |
| Mn–N | 21 | 2.087 | 0.0013 | 0.0033 | 0.0046 | 2.005 to 2.149 | 0.0039 to 0.0053 |
| Sn–N | 45 | 2.135 | 0.0047 | 0.0028 | 0.0037 | 2.009 to 2.236 | 0.0024 to 0.0055 |

#### Pair distribution

Every pair within 13.5 Å adds a Gaussian of variance σ² at its distance. With ρᵢⱼ(r) the pairs of two elements per Å and per atom, each counted from both of its atoms, ρ the atoms per Å³ and w an element's weight, G(r) = Σ wᵢ·wⱼ·ρᵢⱼ(r)/(⟨w⟩²·r) − 4πr·ρ. Here ρ = 1/17.687. For X-rays w is taken as the atomic number, and for neutrons it is the natural element's scattering length in pymatgen's table. That length is negative for H and Mn, whose pairs with the other elements give negative peaks. At 300 K, in 1/Å²:

| r (Å) | X-rays | neutrons |
| --- | --- | --- |
| 1.20 | −0.85 | −0.94 |
| 1.30 | −0.92 | −0.92 |
| 1.40 | −0.99 | −0.99 |
| 1.50 | −1.07 | −1.07 |
| 1.60 | −1.14 | −1.14 |
| 1.70 | −1.21 | −1.21 |
| 1.80 | −1.28 | −1.28 |
| 1.90 | −1.30 | −1.38 |
| 2.00 | −0.50 | 0.34 |
| 2.10 | 0.40 | 3.11 |
| 2.20 | −0.29 | 3.15 |
| 2.30 | −1.29 | −0.10 |
| 2.40 | −1.67 | −1.69 |
| 2.50 | −1.75 | −1.98 |
| 2.60 | −1.80 | −2.17 |
| 2.70 | −1.65 | −2.32 |
| 2.80 | −0.68 | −2.14 |
| 2.90 | −0.69 | −2.19 |
| 3.00 | −1.18 | −2.27 |
| 3.10 | −0.46 | −1.34 |
| 3.20 | 1.49 | 1.82 |
| 3.30 | 4.62 | 6.79 |
| 3.40 | 5.89 | 7.55 |
| 3.50 | 4.56 | 3.09 |
| 3.60 | 2.40 | −0.43 |
| 3.70 | 0.56 | −1.36 |
| 3.80 | 0.03 | −0.53 |
| 3.90 | −0.06 | 1.23 |
| 4.00 | −0.23 | 2.15 |
| 4.10 | −0.57 | 1.59 |
| 4.20 | −0.62 | 0.70 |
| 4.30 | −0.47 | −0.42 |
| 4.40 | −0.53 | −1.47 |
| 4.50 | −0.95 | −1.98 |
| 4.60 | −1.40 | −1.92 |
| 4.70 | −1.40 | −1.44 |
| 4.80 | −1.00 | −1.21 |
| 4.90 | −0.89 | −1.66 |
| 5.00 | −1.33 | −2.07 |
| 5.10 | −1.60 | −1.35 |
| 5.20 | −1.67 | −0.10 |
| 5.30 | −1.77 | 0.35 |
| 5.40 | −1.71 | −0.34 |
| 5.50 | −1.32 | −1.20 |
| 5.60 | −0.32 | −0.55 |
| 5.70 | 1.46 | 1.88 |
| 5.80 | 3.30 | 3.81 |
| 5.90 | 3.63 | 2.68 |
| 6.00 | 2.49 | 0.35 |
| 6.10 | 1.56 | −0.21 |
| 6.20 | 1.17 | 0.49 |
| 6.30 | 0.61 | 0.73 |
| 6.40 | 0.07 | 0.27 |
| 6.50 | 0.01 | 0.35 |
| 6.60 | 0.28 | 1.26 |
| 6.70 | 0.29 | 1.62 |
| 6.80 | −0.30 | 0.68 |
| 6.90 | −0.72 | −0.21 |
| 7.00 | −0.46 | −0.05 |
| 7.10 | −0.39 | −0.23 |
| 7.20 | −0.82 | −1.24 |
| 7.30 | −1.04 | −1.73 |
| 7.40 | −0.66 | −1.27 |
| 7.50 | 0.04 | −0.77 |
| 7.60 | 0.52 | −0.81 |
| 7.70 | 0.51 | −0.85 |
| 7.80 | 0.35 | −0.41 |
| 7.90 | −0.03 | 0.00 |
| 8.00 | −0.75 | 0.11 |

#### Kinetic energies and isotopes

An atom's kinetic energy K is half of its share of every mode's energy, and its mean force constant is its mass times its mean square angular frequency. K exceeds the classical 3kT/2 by an amount that, when hot, goes as the force constant over the mass, so among one element's sites the stiffest draws the heavy isotopes most. Modes too soft to count elsewhere are given their classical energy here. For a nominal isotope one unit heavier than the element's mean mass m, whether or not it has one, ln β = (K/kT − 3/2)/(m + 1), to first order in the mass. For the first site below at 300 K that is (153.472/25.852 − 1.5)/(1.01 + 1) = 2209.44×10⁻³. Between two phases at equilibrium the difference of their 1000 ln β is the vibrational part of the fractionation, per thousand. In the heaviest elements the nucleus's size matters more.

| Element | Atoms | Nearest neighbour (Å) | K at 20 K (meV) | K at 300 K | K at 600 K | Force constant (N/m) | 1000 ln β at 300 K | At 600 K |
| --- | --- | --- | --- | --- | --- | --- | --- | --- |
| H | 1 | 1.029 | 151.015 | 153.472 | 167.879 | 235 | 2209.44 | 869.98 |
| H | 1 | 1.029 | 149.050 | 151.646 | 166.619 | 233 | 2174.27 | 857.85 |
| H | 1 | 1.028 | 143.689 | 147.079 | 163.672 | 228 | 2086.28 | 829.46 |
| H | 1 | 1.030 | 150.898 | 153.367 | 167.798 | 235 | 2207.41 | 869.20 |
| H | 1 | 1.026 | 146.433 | 149.453 | 165.430 | 233 | 2132.01 | 846.39 |
| H | 1 | 1.028 | 143.924 | 147.267 | 163.811 | 229 | 2089.92 | 830.80 |
| N | 1 | 1.029 | 45.646 | 58.377 | 90.001 | 367 | 50.52 | 16.04 |
| N | 1 | 2.115 | 46.035 | 56.030 | 86.809 | 211 | 44.47 | 11.93 |
| N | 1 | 2.024 | 46.622 | 56.794 | 87.295 | 223 | 46.44 | 12.55 |
| N | 1 | 2.060 | 47.980 | 57.649 | 87.781 | 234 | 48.64 | 13.18 |
| N | 1 | 1.029 | 45.474 | 57.951 | 89.735 | 361 | 49.42 | 15.70 |
| N | 1 | 2.023 | 47.464 | 57.344 | 87.610 | 230 | 47.86 | 12.96 |
| N | 1 | 2.081 | 47.822 | 57.419 | 87.644 | 231 | 48.05 | 13.00 |
| N | 1 | 1.028 | 44.713 | 57.660 | 89.634 | 362 | 48.67 | 15.57 |
| N | 1 | 2.054 | 48.597 | 58.098 | 88.062 | 241 | 49.80 | 13.54 |
| N | 1 | 1.030 | 45.685 | 58.416 | 90.022 | 368 | 50.62 | 16.07 |
| N | 1 | 2.108 | 46.841 | 56.540 | 87.110 | 218 | 45.78 | 12.31 |
| N | 1 | 2.054 | 48.471 | 58.000 | 88.001 | 239 | 49.55 | 13.46 |
| N | 1 | 2.005 | 46.309 | 56.717 | 87.257 | 222 | 46.24 | 12.50 |
| N | 1 | 1.026 | 45.565 | 58.152 | 89.866 | 366 | 49.94 | 15.87 |
| N | 1 | 2.047 | 48.694 | 58.114 | 88.057 | 241 | 49.84 | 13.53 |
| N | 1 | 2.053 | 47.043 | 56.966 | 87.372 | 224 | 46.88 | 12.65 |
| N | 1 | 1.028 | 45.039 | 57.846 | 89.740 | 364 | 49.15 | 15.70 |
| N | 1 | 2.009 | 47.329 | 57.320 | 87.614 | 230 | 47.79 | 12.96 |
| Mn | 1 | 2.059 | 18.601 | 42.409 | 79.433 | 165 | 2.51 | 0.65 |
| Mn | 1 | 2.033 | 17.280 | 41.902 | 79.166 | 142 | 2.16 | 0.56 |
| Mn | 1 | 2.132 | 16.513 | 41.781 | 79.104 | 136 | 2.08 | 0.54 |
| Mn | 1 | 2.063 | 18.590 | 42.438 | 79.448 | 167 | 2.53 | 0.65 |
| Mn | 1 | 2.050 | 18.648 | 42.491 | 79.479 | 170 | 2.57 | 0.67 |
| Mn | 1 | 2.005 | 16.542 | 41.981 | 79.221 | 147 | 2.21 | 0.58 |
| Sn | 1 | 2.831 | 7.304 | 39.341 | 77.839 | 53 | 0.18 | 0.05 |
| Sn | 1 | 2.109 | 13.880 | 41.283 | 78.864 | 250 | 0.81 | 0.21 |
| Sn | 1 | 2.148 | 8.342 | 39.603 | 77.977 | 80 | 0.27 | 0.07 |
| Sn | 1 | 2.077 | 14.895 | 41.301 | 78.862 | 249 | 0.82 | 0.21 |
| Sn | 1 | 2.023 | 16.927 | 42.310 | 79.415 | 357 | 1.14 | 0.30 |
| Sn | 1 | 2.866 | 7.138 | 39.294 | 77.815 | 49 | 0.17 | 0.04 |
| Sn | 1 | 2.159 | 11.415 | 40.513 | 78.457 | 172 | 0.56 | 0.15 |
| Sn | 1 | 2.235 | 7.744 | 39.423 | 77.883 | 62 | 0.21 | 0.05 |
| Sn | 1 | 2.073 | 14.681 | 41.224 | 78.820 | 241 | 0.79 | 0.20 |
| Sn | 1 | 2.009 | 17.054 | 42.333 | 79.430 | 360 | 1.15 | 0.30 |
| Sn | 1 | 2.824 | 7.647 | 39.386 | 77.862 | 58 | 0.20 | 0.05 |
| Sn | 1 | 2.195 | 11.686 | 40.556 | 78.478 | 176 | 0.57 | 0.15 |
| Sn | 1 | 2.140 | 8.711 | 39.662 | 78.008 | 86 | 0.29 | 0.07 |
| Sn | 1 | 2.024 | 16.849 | 42.250 | 79.383 | 351 | 1.12 | 0.30 |
| Sn | 1 | 2.831 | 7.373 | 39.347 | 77.842 | 54 | 0.18 | 0.05 |
| Sn | 1 | 2.231 | 8.005 | 39.468 | 77.905 | 66 | 0.22 | 0.06 |
| Sn | 1 | 2.087 | 15.000 | 41.348 | 78.886 | 254 | 0.83 | 0.21 |
| Sn | 1 | 2.872 | 7.485 | 39.335 | 77.836 | 53 | 0.18 | 0.05 |
| Sn | 1 | 2.164 | 11.325 | 40.496 | 78.448 | 170 | 0.56 | 0.14 |
| Sn | 1 | 2.149 | 8.122 | 39.569 | 77.960 | 77 | 0.26 | 0.07 |
| Sn | 1 | 2.034 | 14.646 | 41.272 | 78.850 | 247 | 0.81 | 0.21 |
| Sn | 1 | 2.828 | 7.152 | 39.351 | 77.844 | 54 | 0.19 | 0.05 |
| Sn | 1 | 2.195 | 11.493 | 40.494 | 78.445 | 170 | 0.55 | 0.14 |
| Sn | 1 | 2.221 | 8.435 | 39.532 | 77.938 | 72 | 0.24 | 0.06 |

### Limits

As a test, six supercells were drawn from the harmonic phonons' own distribution of displacements, with zero-point motion. This is the rms force that the harmonic constants miss in them, as a share of the whole, at the first of 100, 300 and 600 K where it passes 40%. The test's supercell is smaller than the phonons', and has harmonic constants of its own. A large share need not shift an element's mean frequency much.

| T (K) | All atoms of ordering F3-4 | H | N | Mn | Sn |
| --- | --- | --- | --- | --- | --- |
| 100 | 41% | 46% | 41% | 19% | 20% |

| T (K) | All atoms of ordering F3-12 | H | N | Mn | Sn |
| --- | --- | --- | --- | --- | --- |
| 100 | 40% | 45% | 40% | 19% | 20% |

The motion is harmonic, so the peaks are symmetric. These values have no error bar of their own. With the force constants interpolated between the supercell's own wave vectors, ordering F3-4 has imaginary modes down to 0.54i THz, which are left out of any sum that meets them. At q = (0, 1/2, 0) in the conventional cell's reciprocal axes, interpolation gives 0.54i THz, and a supercell that holds that wave vector gives 0.52i THz. So the structure may distort when cold, and values that hang on the lowest modes are unsure. The potential has no spins, so magnetic order, its heat capacity and its coupling to the lattice are left out. With the force constants interpolated between the supercell's own wave vectors, ordering F3-12 has imaginary modes down to 0.36i THz, which are left out of any sum that meets them. At q = (−1/21, −3/7, −8/21) in the conventional cell's reciprocal axes, interpolation gives 0.36i THz, and a supercell that holds that wave vector gives 0.34i THz. So the structure may distort when cold, and values that hang on the lowest modes are unsure. In ordering F3-4 41% of the rms force at 100 K isn't harmonic, so its values at that temperature and above are rough. In ordering F3-12 40% of the rms force at 100 K isn't harmonic, so its values at that temperature and above are rough. No separate long-range electric term is added to the phonons, so the splitting of longitudinal from transverse optical modes is missing at Γ and rough near it. The Sn–H shell has no clear end, as the next distance after 3.095 Å is 3.283 Å. A shell ends at the widest gap in its distances that begins within 1.35 times the shortest. For loose contacts a small change of structure can move that end far, so their counts and means can't be compared between polymorphs. The Sn–H contacts stop at 3.095 Å, and the next is at 3.283 Å. Hydrogen's ln β is rough, since it is first order in a mass that doubles.

## Fermi surface and conduction of MnSn4HN3 (F3)

The bands are VASP's, in r²SCAN, with a Hubbard U where the polymorph has one.

The values are those of state F3-66, which stands for 1% of the polymorph at 300 K. The other orderings are left out.

The cell, in Å, is the one relaxed in r²SCAN+rVV10, with 54 atoms. Tensors are in its Cartesian frame.

```
    6.7690    -0.0190     0.0757
   -1.7298     8.5897    -0.1869
   -1.9749    -2.4573    16.5523
```

The density was found in r²SCAN+U, in VASP, with plane waves to 500 eV on a 5×4×2 mesh. 6 atoms start with a moment (parallel, which needn't be the lowest order), and on the density's mesh the cell ends with 28.43 μB. The moments are kept fully ordered at every temperature. U − J is 2.4 eV on Mn, as fixed by matching HSE06's moment in this compound. The levels were then calculated on a 10×8×4 mesh, at 164 distinct points, and BoltzTraP2's Fourier series carried them to a 75×63×33 one. All that took 17726 s on 60 CPUs (AMD EPYC). These are the levels of the 8 bands that come nearest to the Fermi level, in eV from VASP's value of it, at the 120 points where one is nearest.

| k | Band 274↑ | Band 275↑ | Band 276↑ | Band 277↑ | Band 246↓ | Band 247↓ | Band 248↓ | Band 249↓ |
| --- | --- | --- | --- | --- | --- | --- | --- | --- |
| (0.3, 0.5, 0) | −0.445 | −0.236 | −0.104 | 0.000 | −0.566 | −0.241 | 0.074 | 0.437 |
| (0, 0, 0) | −0.625 | −0.471 | 0.001 | 0.200 | −0.728 | −0.482 | −0.374 | 0.014 |
| (0.3, 0, 0) | −0.154 | −0.001 | 0.177 | 0.274 | −0.124 | 0.105 | 0.191 | 0.445 |
| (−0.1, 0.375, 0) | −0.531 | −0.300 | −0.242 | 0.288 | −1.056 | −0.351 | 0.001 | 0.301 |
| (0.3, 0, 0.25) | −0.155 | 0.001 | 0.172 | 0.278 | −0.109 | 0.119 | 0.253 | 0.457 |
| (−0.2, 0.25, 0.25) | −0.547 | −0.450 | −0.275 | −0.173 | −1.110 | −0.961 | −0.413 | −0.001 |
| (0.4, 0.375, 0.5) | −0.228 | −0.065 | 0.001 | 0.201 | −0.117 | 0.055 | 0.540 | 0.599 |
| (−0.4, 0.125, 0) | −0.232 | −0.088 | 0.069 | 0.181 | −0.237 | −0.160 | −0.002 | 0.384 |
| (0.4, 0.375, 0.25) | −0.223 | −0.060 | −0.002 | 0.213 | −0.120 | 0.060 | 0.531 | 0.600 |
| (0.3, 0, 0.5) | −0.149 | −0.002 | 0.187 | 0.267 | −0.106 | 0.116 | 0.278 | 0.457 |
| (−0.4, 0.375, 0.5) | −0.399 | −0.290 | 0.030 | 0.236 | −0.363 | −0.003 | 0.190 | 0.334 |
| (−0.3, 0, 0.25) | −0.147 | −0.004 | 0.194 | 0.261 | −0.120 | 0.101 | 0.210 | 0.448 |
| (−0.4, 0.125, 0.25) | −0.247 | −0.087 | 0.059 | 0.185 | −0.237 | −0.163 | −0.004 | 0.370 |
| (−0.4, 0.375, 0.25) | −0.400 | −0.312 | 0.027 | 0.229 | −0.372 | −0.004 | 0.182 | 0.335 |
| (0.4, −0.125, 0.25) | −0.247 | −0.087 | 0.074 | 0.183 | −0.239 | −0.158 | −0.004 | 0.406 |
| (−0.1, 0.25, 0.5) | −0.562 | −0.530 | −0.118 | 0.151 | −1.030 | −0.686 | −0.004 | 0.068 |
| (0.3, 0.5, 0.25) | −0.444 | −0.224 | −0.105 | 0.005 | −0.561 | −0.234 | 0.080 | 0.485 |
| (0.3, 0.5, 0.5) | −0.424 | −0.213 | −0.123 | −0.005 | −0.553 | −0.241 | 0.074 | 0.506 |
| (−0.4, 0.125, 0.5) | −0.261 | −0.086 | 0.064 | 0.186 | −0.239 | −0.161 | −0.006 | 0.392 |
| (0, 0.25, 0.5) | −0.348 | −0.122 | 0.033 | 0.323 | −0.701 | −0.067 | 0.007 | 0.495 |
| (0.5, 0.25, 0) | −0.069 | −0.008 | 0.037 | 0.103 | −0.225 | −0.132 | 0.042 | 0.527 |
| (0.5, 0.25, 0.25) | −0.060 | −0.008 | 0.025 | 0.097 | −0.224 | −0.135 | 0.043 | 0.509 |
| (0.1, 0.125, 0) | −0.346 | −0.009 | 0.316 | 0.395 | −0.372 | −0.286 | 0.289 | 0.574 |
| (−0.4, 0.375, 0) | −0.393 | −0.312 | 0.037 | 0.270 | −0.371 | 0.009 | 0.181 | 0.346 |
| (0.4, −0.375, 0.25) | −0.396 | −0.289 | 0.038 | 0.276 | −0.361 | 0.009 | 0.190 | 0.350 |
| (0.1, 0, 0.5) | −0.387 | −0.160 | 0.009 | 0.369 | −0.554 | −0.416 | −0.145 | 0.143 |
| (−0.3, 0.5, 0.25) | −0.428 | −0.227 | −0.123 | −0.010 | −0.558 | −0.249 | 0.068 | 0.461 |
| (−0.4, −0.375, 0.25) | −0.244 | −0.062 | −0.011 | 0.209 | −0.124 | 0.054 | 0.519 | 0.603 |
| (0.2, −0.125, 0.25) | −0.270 | −0.197 | −0.121 | −0.013 | −0.609 | −0.534 | −0.170 | −0.011 |
| (−0.1, 0, 0.25) | −0.378 | −0.282 | −0.013 | 0.321 | −0.559 | −0.429 | −0.287 | 0.119 |
| (0, 0.375, 0) | −0.501 | −0.281 | 0.300 | 0.383 | −0.923 | −0.014 | 0.337 | 0.465 |
| (0.4, 0.375, 0) | −0.237 | −0.058 | −0.014 | 0.222 | −0.128 | 0.059 | 0.511 | 0.603 |
| (0.5, 0.5, 0) | −0.110 | −0.079 | 0.014 | 0.119 | −0.155 | −0.078 | 0.226 | 0.548 |
| (0.1, 0, 0.25) | −0.390 | −0.237 | −0.014 | 0.333 | −0.562 | −0.411 | −0.258 | 0.130 |
| (0.2, 0, 0.25) | −0.196 | −0.101 | 0.136 | 0.203 | −0.345 | −0.118 | −0.014 | 0.091 |
| (0.1, 0.125, 0.25) | −0.169 | −0.014 | 0.325 | 0.399 | −0.350 | −0.154 | 0.295 | 0.568 |
| (0.5, 0.5, 0.25) | −0.111 | −0.078 | 0.015 | 0.100 | −0.149 | −0.081 | 0.226 | 0.505 |
| (−0.4, 0.5, 0.25) | −0.284 | −0.102 | 0.015 | 0.085 | −0.262 | −0.059 | 0.181 | 0.500 |
| (−0.2, 0.125, 0) | −0.337 | −0.226 | −0.141 | −0.016 | −0.605 | −0.540 | −0.240 | −0.069 |
| (0.2, 0, 0.5) | −0.179 | −0.084 | 0.143 | 0.182 | −0.340 | −0.105 | 0.017 | 0.109 |
| (0.5, 0.25, 0.5) | −0.047 | −0.017 | 0.032 | 0.104 | −0.227 | −0.125 | 0.045 | 0.497 |
| (0, 0, 0.25) | −0.614 | −0.330 | 0.018 | 0.256 | −0.714 | −0.403 | −0.335 | 0.037 |
| (0.5, −0.25, 0.25) | −0.057 | −0.018 | 0.047 | 0.110 | −0.229 | −0.123 | 0.044 | 0.514 |
| (−0.1, −0.125, 0.25) | −0.246 | −0.019 | 0.317 | 0.390 | −0.351 | −0.234 | 0.294 | 0.578 |
| (0.1, 0.25, 0.25) | −0.156 | 0.090 | 0.350 | 0.372 | −0.218 | 0.020 | 0.503 | 0.688 |
| (0.3, 0.375, 0.5) | −0.108 | −0.038 | 0.105 | 0.574 | −0.020 | 0.447 | 0.511 | 0.568 |
| (0.5, 0.5, 0.5) | −0.111 | −0.079 | 0.020 | 0.079 | −0.143 | −0.085 | 0.226 | 0.481 |
| (−0.3, 0.375, 0.25) | −0.543 | −0.392 | −0.304 | 0.022 | −0.900 | −0.639 | −0.337 | 0.303 |
| (−0.3, −0.375, 0.25) | −0.102 | −0.039 | 0.099 | 0.564 | −0.022 | 0.416 | 0.478 | 0.562 |
| (−0.4, 0.25, 0.5) | −0.408 | −0.125 | 0.022 | 0.113 | −0.251 | −0.188 | 0.064 | 0.401 |
| (−0.2, 0.125, 0.5) | −0.244 | −0.205 | −0.102 | −0.023 | −0.608 | −0.530 | −0.157 | 0.045 |
| (−0.2, 0.125, 0.25) | −0.268 | −0.235 | −0.141 | −0.024 | −0.605 | −0.537 | −0.204 | −0.041 |
| (0, −0.25, 0.25) | −0.348 | −0.249 | 0.024 | 0.272 | −0.700 | −0.170 | −0.048 | 0.482 |
| (0.1, 0.125, 0.5) | −0.095 | −0.025 | 0.329 | 0.393 | −0.344 | −0.073 | 0.300 | 0.565 |
| (−0.4, 0.25, 0.25) | −0.408 | −0.114 | 0.026 | 0.109 | −0.246 | −0.191 | 0.060 | 0.379 |
| (0.3, 0.375, 0.25) | −0.115 | −0.043 | 0.095 | 0.590 | −0.027 | 0.458 | 0.491 | 0.586 |
| (0.5, 0.375, 0) | −0.249 | −0.088 | −0.028 | 0.239 | −0.333 | −0.078 | 0.319 | 0.363 |
| (0.4, 0.5, 0) | −0.283 | −0.084 | 0.028 | 0.102 | −0.249 | −0.059 | 0.177 | 0.498 |
| (0.3, 0.375, 0) | −0.110 | −0.043 | 0.089 | 0.577 | −0.029 | 0.416 | 0.469 | 0.576 |
| (0.2, 0.125, 0.25) | −0.139 | 0.293 | 0.349 | 0.592 | 0.030 | 0.345 | 0.459 | 0.756 |
| (0.5, −0.375, 0.25) | −0.244 | −0.087 | −0.030 | 0.221 | −0.336 | −0.073 | 0.298 | 0.378 |
| (0.2, −0.25, 0.25) | −0.573 | −0.421 | −0.253 | −0.184 | −1.116 | −0.968 | −0.395 | 0.030 |
| (0, 0, 0.5) | −0.604 | −0.214 | 0.030 | 0.320 | −0.708 | −0.381 | −0.212 | 0.059 |
| (0, 0.125, 0) | −0.467 | −0.396 | 0.109 | 0.363 | −0.901 | −0.437 | 0.031 | 0.317 |
| (0.5, 0.375, 0.25) | −0.249 | −0.099 | −0.031 | 0.232 | −0.332 | −0.075 | 0.321 | 0.364 |
| (0.2, 0.375, 0.5) | −0.207 | 0.093 | 0.313 | 0.547 | −0.032 | 0.321 | 0.504 | 0.624 |
| (0.5, 0.375, 0.5) | −0.244 | −0.098 | −0.032 | 0.216 | −0.335 | −0.071 | 0.300 | 0.379 |
| (0.2, 0.375, 0.25) | −0.212 | 0.092 | 0.324 | 0.547 | −0.034 | 0.309 | 0.488 | 0.600 |
| (0.5, 0, 0.5) | −0.443 | 0.034 | 0.058 | 0.193 | −0.274 | −0.192 | 0.582 | 0.624 |
| (0, 0.125, 0.25) | −0.398 | −0.256 | 0.118 | 0.363 | −0.910 | −0.290 | 0.035 | 0.325 |
| (0, −0.125, 0.25) | −0.427 | −0.280 | 0.116 | 0.363 | −0.895 | −0.327 | 0.035 | 0.315 |
| (0.5, 0, 0.25) | −0.457 | 0.036 | 0.071 | 0.196 | −0.277 | −0.190 | 0.576 | 0.623 |
| (0.4, 0.5, 0.5) | −0.283 | −0.104 | 0.036 | 0.088 | −0.258 | −0.053 | 0.185 | 0.521 |
| (0.1, 0, 0) | −0.398 | −0.345 | −0.037 | 0.286 | −0.575 | −0.425 | −0.375 | 0.105 |
| (0.5, 0, 0) | −0.474 | 0.037 | 0.084 | 0.197 | −0.279 | −0.188 | 0.571 | 0.625 |
| (0, 0.25, 0.25) | −0.349 | −0.182 | 0.051 | 0.319 | −0.708 | −0.112 | −0.037 | 0.489 |
| (−0.3, 0.125, 0.25) | −0.313 | −0.198 | −0.086 | 0.039 | −0.357 | −0.256 | −0.147 | 0.126 |
| (0, 0.125, 0.5) | −0.392 | −0.155 | 0.129 | 0.361 | −0.903 | −0.162 | 0.039 | 0.317 |
| (−0.3, 0.375, 0.5) | −0.545 | −0.376 | −0.303 | 0.040 | −0.895 | −0.638 | −0.336 | 0.380 |
| (0, 0.25, 0) | −0.373 | −0.306 | 0.042 | 0.276 | −0.709 | −0.241 | −0.047 | 0.478 |
| (−0.2, 0, 0.25) | −0.220 | −0.109 | 0.154 | 0.178 | −0.353 | −0.152 | −0.042 | 0.087 |
| (−0.2, −0.375, 0.25) | −0.240 | 0.095 | 0.292 | 0.486 | −0.042 | 0.262 | 0.477 | 0.581 |
| (0, −0.375, 0.25) | −0.508 | −0.274 | 0.312 | 0.382 | −0.912 | 0.043 | 0.339 | 0.475 |
| (−0.3, 0.125, 0.5) | −0.318 | −0.203 | −0.077 | 0.043 | −0.358 | −0.257 | −0.145 | 0.187 |
| (0.4, −0.25, 0.25) | −0.397 | −0.128 | 0.044 | 0.116 | −0.252 | −0.180 | 0.057 | 0.394 |
| (−0.3, 0.125, 0) | −0.324 | −0.214 | −0.070 | 0.045 | −0.359 | −0.259 | −0.140 | 0.103 |
| (0.2, 0.375, 0) | −0.244 | 0.094 | 0.299 | 0.488 | −0.045 | 0.247 | 0.464 | 0.570 |
| (0.3, −0.125, 0.25) | −0.329 | −0.217 | −0.065 | 0.048 | −0.360 | −0.260 | −0.139 | 0.173 |
| (0.4, 0.5, 0.25) | −0.284 | −0.088 | 0.050 | 0.107 | −0.246 | −0.052 | 0.180 | 0.520 |
| (0.4, 0.25, 0) | −0.103 | 0.052 | 0.310 | 0.653 | 0.203 | 0.467 | 0.571 | 0.752 |
| (−0.4, −0.25, 0.25) | −0.094 | 0.052 | 0.319 | 0.654 | 0.204 | 0.482 | 0.560 | 0.765 |
| (0.2, 0, 0) | −0.218 | −0.124 | 0.142 | 0.203 | −0.367 | −0.179 | −0.053 | 0.079 |
| (−0.4, 0.25, 0) | −0.395 | −0.119 | 0.053 | 0.112 | −0.247 | −0.182 | 0.053 | 0.369 |
| (−0.1, 0.25, 0) | −0.566 | −0.527 | −0.332 | 0.137 | −1.025 | −0.689 | −0.224 | 0.053 |
| (−0.1, 0.25, 0.25) | −0.549 | −0.511 | −0.200 | 0.152 | −1.039 | −0.684 | −0.112 | 0.055 |
| (0.4, 0.25, 0.25) | −0.102 | 0.056 | 0.315 | 0.658 | 0.203 | 0.492 | 0.563 | 0.775 |
| (0.1, −0.25, 0.25) | −0.589 | −0.560 | −0.211 | 0.130 | −1.020 | −0.692 | −0.124 | 0.056 |
| (0.4, 0.25, 0.5) | −0.093 | 0.056 | 0.323 | 0.657 | 0.204 | 0.517 | 0.541 | 0.791 |
| (−0.2, −0.125, 0.25) | −0.160 | 0.264 | 0.325 | 0.604 | −0.062 | 0.327 | 0.476 | 0.759 |
| (0.2, 0.5, 0.25) | −0.280 | −0.228 | −0.063 | 0.109 | −0.516 | −0.335 | 0.292 | 0.403 |
| (−0.3, 0.375, 0) | −0.540 | −0.397 | −0.290 | 0.064 | −0.873 | −0.638 | −0.335 | 0.268 |
| (−0.3, 0.25, 0.25) | −0.566 | −0.391 | −0.324 | 0.065 | −0.870 | −0.637 | −0.223 | 0.143 |
| (−0.3, 0.25, 0.5) | −0.564 | −0.358 | −0.321 | 0.065 | −0.848 | −0.632 | −0.223 | 0.224 |
| (0.2, 0.25, 0) | −0.171 | 0.213 | 0.357 | 0.639 | 0.068 | 0.353 | 0.622 | 0.948 |
| (0.1, −0.125, 0.25) | −0.409 | −0.282 | −0.191 | 0.180 | −0.826 | −0.363 | −0.245 | 0.069 |
| (0.3, 0.125, 0) | 0.202 | 0.312 | 0.415 | 0.586 | 0.283 | 0.498 | 0.624 | 0.903 |
| (−0.1, 0.125, 0) | −0.451 | −0.336 | −0.266 | 0.174 | −0.827 | −0.411 | −0.334 | 0.071 |
| (−0.1, −0.25, 0.25) | −0.224 | 0.090 | 0.283 | 0.375 | −0.216 | −0.071 | 0.503 | 0.663 |
| (−0.1, 0.125, 0.5) | −0.363 | −0.273 | −0.098 | 0.166 | −0.823 | −0.348 | −0.127 | 0.071 |
| (0.1, 0.25, 0.5) | −0.117 | 0.089 | 0.345 | 0.384 | −0.208 | 0.071 | 0.518 | 0.673 |
| (−0.1, 0.125, 0.25) | −0.374 | −0.303 | −0.196 | 0.164 | −0.826 | −0.356 | −0.270 | 0.073 |
| (0.2, 0.125, 0.5) | −0.137 | 0.301 | 0.363 | 0.585 | 0.073 | 0.332 | 0.480 | 0.747 |
| (0.5, 0.125, 0.5) | −0.301 | −0.086 | 0.074 | 0.215 | −0.447 | −0.088 | 0.307 | 0.618 |
| (−0.2, 0.25, 0) | −0.557 | −0.409 | −0.306 | −0.219 | −1.104 | −0.967 | −0.404 | −0.075 |
| (0.5, −0.125, 0.25) | −0.302 | −0.086 | 0.075 | 0.223 | −0.449 | −0.094 | 0.314 | 0.621 |
| (0.5, 0.125, 0.25) | −0.299 | −0.090 | 0.077 | 0.215 | −0.440 | −0.086 | 0.311 | 0.611 |
| (0.2, 0.5, 0.5) | −0.264 | −0.217 | −0.077 | 0.103 | −0.514 | −0.328 | 0.291 | 0.456 |
| (0.5, 0.125, 0) | −0.300 | −0.090 | 0.078 | 0.222 | −0.440 | −0.092 | 0.319 | 0.614 |
| (0.1, −0.375, 0.25) | −0.521 | −0.265 | −0.251 | 0.284 | −1.043 | −0.360 | 0.078 | 0.300 |
| (0.3, −0.375, 0.25) | −0.542 | −0.377 | −0.295 | 0.078 | −0.869 | −0.636 | −0.335 | 0.345 |

For the density VASP printed:

```
       N       E                     dE             d eps       ncg     rms          rms(c)
DAV:   1     0.143182292243E+05    0.14318E+05   -0.88430E+04 40545   0.103E+04
DAV:   2     0.637602741480E+04   -0.79422E+04   -0.67452E+04 38115   0.235E+03
DAV:   3     0.154494914085E+04   -0.48311E+04   -0.45720E+04 45405   0.929E+02
DAV:   4    -0.283448976230E+03   -0.18284E+04   -0.17228E+04 56385   0.846E+02
DAV:   5    -0.850991783030E+03   -0.56754E+03   -0.51933E+03 57420   0.570E+02
DAV:   6    -0.100305122805E+04   -0.15206E+03   -0.14332E+03 58020   0.283E+02    0.761E+01
DAV:   7    -0.860663515339E+03    0.14239E+03   -0.37511E+02 51645   0.222E+02    0.371E+01
DAV:   8    -0.870264068495E+03   -0.96006E+01   -0.21598E+02 58080   0.105E+02    0.325E+01
DAV:   9    -0.870169487445E+03    0.94581E-01   -0.62312E+01 55560   0.653E+01    0.175E+01
DAV:  10    -0.872486906806E+03   -0.23174E+01   -0.25855E+01 58080   0.356E+01    0.155E+01
DAV:  11    -0.872880053738E+03   -0.39315E+00   -0.51219E+00 57660   0.240E+01    0.124E+01
DAV:  12    -0.872914451312E+03   -0.34398E-01   -0.22630E+00 58020   0.152E+01    0.202E+00
DAV:  13    -0.872953364036E+03   -0.38913E-01   -0.62298E-01 55260   0.916E+00    0.201E+00
DAV:  14    -0.872968637961E+03   -0.15274E-01   -0.21048E-01 57990   0.303E+00    0.101E+00
DAV:  15    -0.872971518481E+03   -0.28805E-02   -0.47744E-02 56730   0.219E+00    0.721E-01
DAV:  16    -0.872971764297E+03   -0.24582E-03   -0.22859E-02 55950   0.139E+00    0.447E-01
DAV:  17    -0.872971577590E+03    0.18671E-03   -0.91875E-03 52410   0.879E-01    0.141E-01
DAV:  18    -0.872971728352E+03   -0.15076E-03   -0.37392E-03 40320   0.468E-01    0.912E-02
DAV:  19    -0.872971708650E+03    0.19703E-04   -0.88159E-04 29040   0.286E-01    0.485E-02
DAV:  20    -0.872971721230E+03   -0.12581E-04   -0.35336E-04 26385   0.168E-01    0.230E-02
DAV:  21    -0.872971706476E+03    0.14754E-04   -0.20847E-04 25860   0.158E-01    0.175E-02
DAV:  22    -0.872971718926E+03   -0.12450E-04   -0.10426E-04 24285   0.127E-01    0.874E-03
DAV:  23    -0.872971721800E+03   -0.28740E-05   -0.65907E-05 23520   0.121E-01
   1 F= -.87297172E+03 E0= -.87295324E+03  d E =-.369599E-01  mag=    28.4284
```

### The Fermi surface

Counting the electrons on the fine mesh at 300 K puts the Fermi level +10 meV from VASP's. The sheets are:

| Band | Share of the zone filled | States per eV and cell | Speed (10⁶ m/s) | Width (eV) |
| --- | --- | --- | --- | --- |
| 274↑ | 0.946 | 0.397 | 0.61 | 0.83 |
| 275↑ | 0.770 | 1.31 | 0.45 | 0.99 |
| 276↑ | 0.384 | 1.94 | 0.42 | 0.96 |
| 277↑ | 0.112 | 0.867 | 0.48 | 0.96 |
| 245↓ | 0.951 | 0.202 | 1.1 | 1.54 |
| 246↓ | 0.855 | 0.444 | 0.82 | 1.51 |
| 247↓ | 0.611 | 1.04 | 0.74 | 1.62 |
| 248↓ | 0.323 | 0.925 | 0.67 | 1.16 |
| 249↓ | 0.047 | 0.695 | 0.33 | 1.02 |

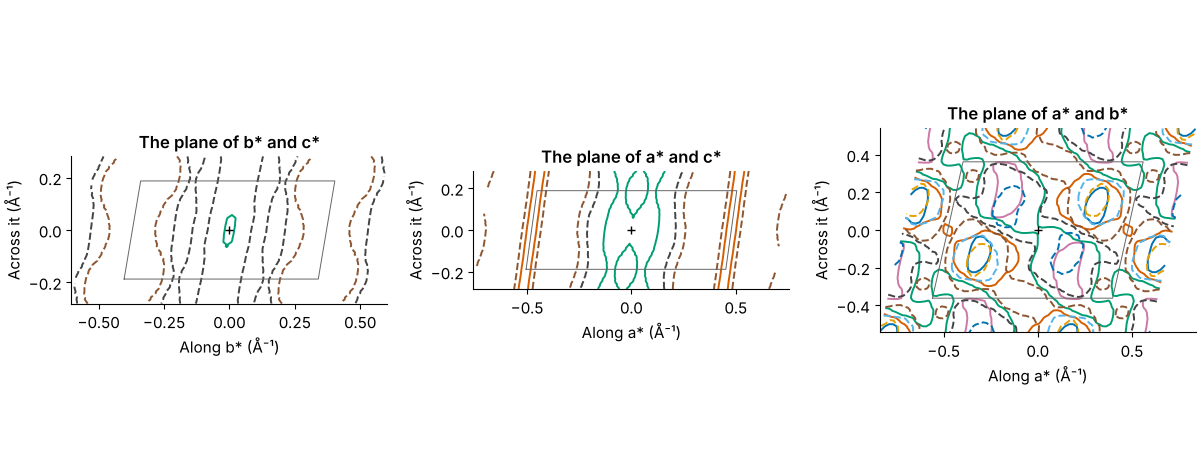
The Fermi surface of MnSn4HN3 (F3), cut by three planes through Γ, which the cross marks. The grey outline is one cell of the reciprocal lattice, whose a*, b* and c* lie along the Cartesian directions (0.97, 0.20, 0.15), (0.00, 0.99, 0.15) and (−0.01, 0.02, 1.00). Colours tell neighbouring bands apart, and repeat. Dashed lines are those of spin ↓, the minority.

### Conduction

With one time τ between collisions, σ/τ = e² ∑ vv (−∂f/∂E) over a unit volume. At 300 K, in 10¹⁹ S/(m s), it is:

```
   20.284     2.945     0.179
    2.945    21.846    -0.433
    0.179    -0.433     0.417
```

Each principal value gives a plasma energy ħ√(σ/τε₀). With one free path λ instead, σ/λ is the same sum with each term over its speed. In 10¹⁴ S/m² it is:

```
    3.049     0.426     0.026
    0.426     3.233    -0.063
    0.026    -0.063     0.108
```

9 bands cross the Fermi level, with 0.15 states per eV and atom and a root mean square speed of 0.57×10⁶ m/s. The unscreened plasma energies along the principal axes are 0.45, 3.0 and 3.4 eV. The product of the resistivity and the free path is 47×10⁻¹⁶ Ω m², the inverse of the mean σ/λ, which is for grains side by side.

| T (K) | Fermi level (meV) | States per eV and atom | σ/τ (S/(m s)) | σ/τ on the coarser mesh | S (μV/K) | S on the coarser mesh |
| --- | --- | --- | --- | --- | --- | --- |
| 300 | +10 | 0.146 | 1.42×10²⁰ | 8.40×10¹⁹ | −2.5 | −1.6 |
| 600 | +11 | 0.145 | 1.41×10²⁰ | 8.34×10¹⁹ | −5.3 | −0.6 |
| 900 | +11 | 0.146 | 1.40×10²⁰ | 8.26×10¹⁹ | −5.7 | +0.9 |

### Limits

The crystal conducts over twenty times worse along (−0.01, 0.02, 1.00) than across it, so band transport hardly applies that way. A mesh twice as coarse, on the same density, changes the mean σ/τ by 41%, and a Fourier series smooths the places where bands cross. Spin–orbit coupling is left out. The time between collisions wasn't calculated, since that needs the coupling to phonons, so no resistivity is predicted. One time for all carriers often gives a metal's Seebeck coefficient the wrong sign.
